# Simulated properties of BaMgZnCd2O5, polymorph S67

The nominal charges in BaMgZnCd2O5 are Ba +2, Mg +2, Zn +2, Cd +2 and O -2. A structure search gave the polymorphs and their orderings their names. “The learned potential” is the interatomic potential of that search. Our DFT code, like VASP, is a plane-wave DFT code. These logs supplement a report on the compound, whose other calculations supply the inputs that aren't derived here.

S67, an ordered state, as relaxed in r²SCAN+rVV10 with no U, in fractional coordinates:
Pm; a 3.487, b 4.454, c 52.498, α 90.0, β 90.0, γ 90.0
Ba 1b 0.295 0.500 0.071
Ba 1a 0.296 0.000 0.916
Ba 1b 0.791 0.500 0.421
Ba 1a 0.793 0.000 0.122
Ba 1a 0.791 0.000 0.265
Ba 1b 0.796 0.500 0.742
Mg 1b 0.291 0.500 0.305
Mg 1a 0.795 0.000 0.646
Mg 1b 0.295 0.500 0.626
Mg 1a 0.295 0.000 0.702
Mg 1b 0.796 0.500 0.956
Mg 1a 0.796 0.000 0.033
Zn 1a 0.291 0.000 0.382
Zn 1b 0.296 0.500 0.011
Zn 1a 0.296 0.000 0.977
Zn 1b 0.791 0.500 0.360
Zn 1a 0.791 0.000 0.326
Zn 1b 0.796 0.500 0.681
Cd 1a 0.291 0.000 0.462
Cd 1b 0.292 0.500 0.163
Cd 1a 0.292 0.000 0.524
Cd 1b 0.292 0.500 0.225
Cd 1a 0.292 0.000 0.586
Cd 1a 0.296 0.000 0.782
Cd 1b 0.792 0.500 0.493
Cd 1a 0.296 0.000 0.845
Cd 1b 0.792 0.500 0.557
Cd 1b 0.796 0.500 0.813
Cd 1a 0.792 0.000 0.194
Cd 1b 0.796 0.500 0.876
O 1a 0.792 0.000 0.492
O 1b 0.292 0.500 0.120
O 1a 0.792 0.000 0.556
O 1b 0.792 0.500 0.194
O 1a 0.295 0.000 0.628
O 1b 0.291 0.500 0.267
O 1a 0.791 0.000 0.364
O 1b 0.291 0.500 0.379
O 1a 0.291 0.000 0.420
O 1b 0.796 0.500 0.030
O 1a 0.796 0.000 0.812
O 1b 0.292 0.500 0.463
O 1a 0.796 0.000 0.875
O 1b 0.292 0.500 0.525
O 1a 0.796 0.000 0.958
O 1b 0.292 0.500 0.588
O 1a 0.795 0.000 0.683
O 1b 0.795 0.500 0.644
O 1a 0.296 0.000 0.740
O 1b 0.791 0.500 0.323
O 1a 0.292 0.000 0.163
O 1b 0.296 0.500 0.783
O 1a 0.292 0.000 0.224
O 1b 0.296 0.500 0.846
O 1a 0.291 0.000 0.307
O 1b 0.796 0.500 0.918
O 1a 0.296 0.000 0.015
O 1b 0.296 0.500 0.974
O 1a 0.795 0.000 0.072
O 1b 0.296 0.500 0.700
Ba has 7 or 8 O at 2.59–2.83 Å; Mg has 5 O at 1.98–2.23 Å; Zn has 5 O at 1.96–2.24 Å; Cd has 5 or 6 O at 2.20–2.46 Å.
By those neighbours, the Ba polyhedra share corners, edges and faces with one another and form sheets; the Mg polyhedra share corners and edges with one another and form sheets; the Zn polyhedra share corners and edges with one another and form sheets; the Cd polyhedra share corners and edges with one another and form sheets. All the bonds between cations and anions together form a three-dimensional network.

A calculation below may use another cell or other axes, or relax the structure again.

## Charges and bonding of BaMgZnCd2O5 in polymorph S67

It is one ordered structure, in space group Pm.

Bader's analysis divides space at the surfaces across which the electron density has no gradient, so that each nucleus has a basin. The basins were found in the density of all electrons, rebuilt from the projector-augmented waves, with the weights of Yu and Trinkle in critic2. The smooth valence density was then added up in them, since a grid can't resolve the cusps at the nuclei.

The cell has 60 atoms, and these vectors in Å, which fix the axes x, y and z and all fractional coordinates: a₁ = (3.4865, 0.0000, 0.0000); a₂ = (0.0000, 4.4539, 0.0000); a₃ = (-0.0017, 0.0000, 52.4984). The density is that of r²SCAN+rVV10 in VASP at 600 eV, on a 5×4×1 mesh of k-points, and is tabulated on a grid of 60×80×900 points.

```
       N       E                     dE             d eps       ncg     rms          rms(c)
DAV:   1     0.942206516627E+04    0.94221E+04   -0.19417E+05  6360   0.294E+03
DAV:   2     0.249532660528E+04   -0.69267E+04   -0.61924E+04  6240   0.107E+03
DAV:   3     0.637954232720E+02   -0.24315E+04   -0.22901E+04  7472   0.487E+02
DAV:   4    -0.811241507652E+03   -0.87504E+03   -0.82028E+03  9448   0.288E+02
DAV:   5    -0.941674064792E+03   -0.13043E+03   -0.12610E+03  9928   0.143E+02
DAV:   6    -0.951057807951E+03   -0.93837E+01   -0.91598E+01  9944   0.406E+01    0.484E+01
DAV:   7    -0.812049659530E+03    0.13901E+03   -0.32554E+01  8056   0.389E+01    0.514E+01
DAV:   8    -0.831045587534E+03   -0.18996E+02   -0.81415E+00  9840   0.256E+01    0.546E+01
DAV:   9    -0.780408167807E+03    0.50637E+02   -0.32946E+01  9616   0.615E+01    0.425E+01
DAV:  10    -0.766818651470E+03    0.13590E+02   -0.21444E+02  9824   0.992E+01    0.349E+01
DAV:  11    -0.775152405370E+03   -0.83338E+01   -0.55468E+01  8856   0.250E+01    0.308E+01
DAV:  12    -0.773903316383E+03    0.12491E+01   -0.24522E+00  8944   0.875E+00    0.350E+01
DAV:  13    -0.788407166868E+03   -0.14504E+02   -0.25201E+01  8288   0.209E+01    0.328E+01
DAV:  14    -0.787082431157E+03    0.13247E+01   -0.45682E+00  8480   0.975E+00    0.342E+01
DAV:  15    -0.787871837477E+03   -0.78941E+00   -0.43072E-01  8832   0.271E+00    0.362E+01
DAV:  16    -0.785226590616E+03    0.26452E+01   -0.49455E-01  8936   0.378E+00    0.381E+01
DAV:  17    -0.777240741906E+03    0.79858E+01   -0.67785E+00  9400   0.109E+01    0.368E+01
DAV:  18    -0.776433360406E+03    0.80738E+00   -0.13350E+00  8600   0.464E+00    0.342E+01
DAV:  19    -0.775884011476E+03    0.54935E+00   -0.18656E-01  9728   0.152E+00    0.341E+01
DAV:  20    -0.774321801394E+03    0.15622E+01   -0.43549E-01  9288   0.304E+00    0.308E+01
DAV:  21    -0.772064515925E+03    0.22573E+01   -0.12750E+00  9208   0.655E+00    0.254E+01
DAV:  22    -0.770801894987E+03    0.12626E+01   -0.82946E-01  9368   0.438E+00    0.217E+01
DAV:  23    -0.770406227556E+03    0.39567E+00   -0.13239E-01  9536   0.178E+00    0.198E+01
DAV:  24    -0.770398220029E+03    0.80075E-02   -0.12919E-02  8096   0.679E-01    0.200E+01
DAV:  25    -0.770192430481E+03    0.20579E+00   -0.27995E-02  9096   0.101E+00    0.191E+01
DAV:  26    -0.770238447804E+03   -0.46017E-01   -0.40244E-03  8592   0.431E-01    0.194E+01
DAV:  27    -0.769744458863E+03    0.49399E+00   -0.17526E-01  9032   0.261E+00    0.163E+01
DAV:  28    -0.768997126622E+03    0.74733E+00   -0.85116E-01  9168   0.442E+00    0.964E+00
DAV:  29    -0.768821060412E+03    0.17607E+00   -0.18604E-01  9400   0.182E+00    0.738E+00
DAV:  30    -0.768705028728E+03    0.11603E+00   -0.67711E-02  9416   0.116E+00    0.583E+00
DAV:  31    -0.768552615586E+03    0.15241E+00   -0.28386E-01  8952   0.243E+00    0.239E+00
DAV:  32    -0.768513633936E+03    0.38982E-01   -0.23046E-01  9048   0.382E+00    0.180E+00
DAV:  33    -0.768516781629E+03   -0.31477E-02   -0.37500E-02  8928   0.836E-01    0.168E+00
DAV:  34    -0.768522631857E+03   -0.58502E-02   -0.16174E-02  9064   0.105E+00    0.243E+00
DAV:  35    -0.768524151972E+03   -0.15201E-02   -0.57019E-03  8968   0.596E-01    0.232E+00
DAV:  36    -0.768526364162E+03   -0.22122E-02   -0.21123E-03  9240   0.209E-01    0.240E+00
DAV:  37    -0.768533281174E+03   -0.69170E-02   -0.42770E-03  8552   0.607E-01    0.285E+00
DAV:  38    -0.768529033078E+03    0.42481E-02   -0.20845E-02  7856   0.154E+00    0.386E+00
DAV:  39    -0.768540598031E+03   -0.11565E-01   -0.57419E-02  8680   0.219E+00    0.497E+00
DAV:  40    -0.768532038588E+03    0.85594E-02   -0.32533E-02  8368   0.141E+00    0.368E+00
DAV:  41    -0.768531683768E+03    0.35482E-03   -0.38265E-03  9176   0.323E-01    0.380E+00
DAV:  42    -0.768527333073E+03    0.43507E-02   -0.27247E-03  8016   0.812E-01    0.313E+00
DAV:  43    -0.768536634922E+03   -0.93018E-02   -0.14204E-02  9320   0.805E-01    0.303E+00
DAV:  44    -0.768536968788E+03   -0.33387E-03   -0.18083E-03  8688   0.331E-01    0.314E+00
DAV:  45    -0.768536870459E+03    0.98329E-04   -0.18557E-04  6816   0.138E-01    0.311E+00
DAV:  46    -0.768536950606E+03   -0.80147E-04   -0.78026E-04  8048   0.345E-01    0.344E+00
DAV:  47    -0.768537115769E+03   -0.16516E-03   -0.30248E-03  8912   0.472E-01    0.384E+00
DAV:  48    -0.768537250386E+03   -0.13462E-03   -0.41173E-04  7432   0.761E-02    0.382E+00
DAV:  49    -0.768537731249E+03   -0.48086E-03   -0.11617E-05  3384   0.468E-02    0.383E+00
DAV:  50    -0.768536125427E+03    0.16058E-02   -0.15264E-04  6464   0.119E-01    0.378E+00
DAV:  51    -0.768534619618E+03    0.15058E-02   -0.19270E-04  5784   0.216E-01    0.363E+00
DAV:  52    -0.768533674295E+03    0.94532E-03   -0.64718E-04  8496   0.137E-01    0.375E+00
DAV:  53    -0.768533333845E+03    0.34045E-03   -0.12136E-04  6568   0.563E-02    0.371E+00
DAV:  54    -0.768533302112E+03    0.31733E-04   -0.14173E-05  3424   0.279E-02    0.371E+00
DAV:  55    -0.768533333227E+03   -0.31115E-04   -0.37508E-06  3168   0.323E-02    0.370E+00
DAV:  56    -0.768527125096E+03    0.62081E-02   -0.22389E-03  7944   0.685E-01    0.307E+00
DAV:  57    -0.768526454366E+03    0.67073E-03   -0.63683E-04  8496   0.143E-01    0.301E+00
DAV:  58    -0.768526165716E+03    0.28865E-03   -0.28335E-05  4240   0.894E-02    0.298E+00
DAV:  59    -0.768523692395E+03    0.24733E-02   -0.11824E-03  7864   0.599E-01    0.264E+00
DAV:  60    -0.768521880222E+03    0.18122E-02   -0.87700E-04  8568   0.326E-01    0.244E+00
DAV:  61    -0.768521442672E+03    0.43755E-03   -0.18564E-04  5728   0.144E-01    0.238E+00
DAV:  62    -0.768514276305E+03    0.71664E-02   -0.82295E-03  7752   0.148E+00    0.141E+00
DAV:  63    -0.768513389149E+03    0.88716E-03   -0.33900E-03  8880   0.360E-01    0.123E+00
DAV:  64    -0.768513276956E+03    0.11219E-03   -0.34714E-04  7816   0.129E-01    0.125E+00
DAV:  65    -0.768513151565E+03    0.12539E-03   -0.27045E-05  4360   0.566E-02    0.123E+00
DAV:  66    -0.768511537911E+03    0.16137E-02   -0.17366E-03  8304   0.592E-01    0.809E-01
DAV:  67    -0.768510480267E+03    0.10576E-02   -0.55982E-03  8248   0.983E-01    0.783E-02
DAV:  68    -0.768510610218E+03   -0.12995E-03   -0.13343E-03  8184   0.180E-01    0.118E-01
DAV:  69    -0.768510609187E+03    0.10310E-05   -0.43911E-05  4384   0.563E-02
   1 F= -.76851061E+03 E0= -.76851061E+03  d E =-.485823E-16
```

This is critic2's table, with the atoms in order of atomic number. Volumes are in bohr³, each of 0.14818 Å³. The last column has the valence electrons in each basin, and the columns cp, ncp and mult, which label the sites, aren't used. Nor are Pop and Lap, the sums of the whole density and its Laplacian, which the cusps spoil.

```
* Integrated atomic properties
# Integrable properties 1 to 4
# Id   cp   ncp   Name  Z   mult     Volume            Pop             Lap          electrons
  1    1    1      O    8   --   7.98319777E+01  9.24410540E+00  5.06501239E-01  7.23477785E+00
  2    2    2      O    8   --   1.04709632E+02  9.36265888E+00 -5.13817769E-01  7.37212819E+00
  3    3    3      O    8   --   7.94164570E+01  9.21949580E+00  5.83893416E-01  7.23499112E+00
  4    4    4      O    8   --   7.99500658E+01  9.22064437E+00  5.53317511E-01  7.23589667E+00
  5    5    5      O    8   --   1.12525193E+02  9.62352451E+00 -8.39284361E-02  7.55244338E+00
  6    6    6      O    8   --   1.04493509E+02  9.44118026E+00  6.42307431E-02  7.43996667E+00
  7    7    7      O    8   --   8.44556119E+01  9.27477712E+00 -5.77979859E-01  7.29357794E+00
  8    8    8      O    8   --   8.52805959E+01  9.31598878E+00 -8.01653677E-01  7.32246835E+00
  9    9    9      O    8   --   9.61986205E+01  9.35723044E+00  6.55975485E-02  7.35019207E+00
  10   10   10     O    8   --   9.33070079E+01  9.43808694E+00 -2.65591970E-02  7.42535477E+00
  11   11   11     O    8   --   8.03892100E+01  9.23049503E+00  9.22573573E-01  7.23325319E+00
  12   12   12     O    8   --   8.60876347E+01  9.25211203E+00  6.24478328E-01  7.27081772E+00
  13   13   13     O    8   --   8.49588703E+01  9.31289571E+00  5.78718781E-01  7.27376719E+00
  14   14   14     O    8   --   8.17726301E+01  9.22566928E+00  7.95673748E-01  7.23449497E+00
  15   15   15     O    8   --   9.49940954E+01  9.43754472E+00  1.70459033E-03  7.42898097E+00
  16   16   16     O    8   --   9.74866879E+01  9.33286983E+00  6.07926737E-01  7.32282151E+00
  17   17   17     O    8   --   1.08413318E+02  9.63587918E+00 -1.43761538E+00  7.55230159E+00
  18   18   18     O    8   --   1.10536441E+02  9.62494996E+00  7.18837615E-01  7.56320297E+00
  19   19   19     O    8   --   1.04487949E+02  9.46760309E+00  7.09788550E-02  7.44022317E+00
  20   20   20     O    8   --   9.88986812E+01  9.46815642E+00 -2.02985438E-01  7.45742142E+00
  21   21   21     O    8   --   8.46926255E+01  9.25440364E+00  5.88895314E-01  7.27116811E+00
  22   22   22     O    8   --   8.48031419E+01  9.32162476E+00  5.97087451E-01  7.27307247E+00
  23   23   23     O    8   --   8.52419330E+01  9.26678922E+00  5.99222858E-01  7.27289176E+00
  24   24   24     O    8   --   8.03508610E+01  9.22915089E+00  5.97048385E-01  7.23308258E+00
  25   25   25     O    8   --   9.48078835E+01  9.42073455E+00 -2.13476849E-02  7.42663277E+00
  26   26   26     O    8   --   1.04324203E+02  9.46196094E+00  2.23140869E-01  7.44182645E+00
  27   27   27     O    8   --   9.89540081E+01  9.48012840E+00 -1.73352462E+00  7.45870319E+00
  28   28   28     O    8   --   9.87552790E+01  9.48528058E+00  1.47841475E-01  7.45738377E+00
  29   29   29     O    8   --   1.14085688E+02  9.52425999E+00  6.45645747E-01  7.51895499E+00
  30   30   30     O    8   --   9.46459272E+01  9.48524474E+00  5.37995443E-03  7.43026771E+00
  31   31   31     Mg   12  --   3.39900254E+01  1.01643630E+01 -1.26264647E-01  3.29272799E-01
  32   32   32     Mg   12  --   3.37392365E+01  1.03734063E+01 -1.75365720E-01  3.30192840E-01
  33   33   33     Mg   12  --   3.41790008E+01  1.03415551E+01 -1.43253572E-01  3.27548032E-01
  34   34   34     Mg   12  --   3.41783925E+01  1.02110335E+01 -2.09512872E-01  3.28457353E-01
  35   35   35     Mg   12  --   3.39532426E+01  1.02292746E+01 -2.11070673E-01  3.29351107E-01
  36   36   36     Mg   12  --   3.42072142E+01  1.03916664E+01 -2.11118832E-01  3.32713010E-01
  37   37   37     Zn   30  --   6.73262523E+01  2.83825678E+01  3.94551395E-01  1.07305301E+01
  38   38   38     Zn   30  --   6.70803481E+01  3.12096643E+01  6.90710789E-01  1.07534973E+01
  39   39   39     Zn   30  --   6.75051792E+01  2.90290080E+01  7.99287937E-01  1.07555476E+01
  40   40   40     Zn   30  --   6.67873252E+01  2.83240866E+01  4.37109252E-01  1.07412053E+01
  41   41   41     Zn   30  --   6.72501378E+01  2.77687182E+01  3.36792910E-01  1.07509860E+01
  42   42   42     Zn   30  --   6.78545650E+01  2.97594276E+01  1.05579890E+00  1.07664101E+01
  43   43   43     Cd   48  --   1.03293691E+02  4.55333372E+01 -3.42503999E-01  1.08298422E+01
  44   44   44     Cd   48  --   1.04189788E+02  4.52956861E+01 -1.86090326E-01  1.08521344E+01
  45   45   45     Cd   48  --   9.38104627E+01  4.54122423E+01 -4.33579822E-01  1.07604850E+01
  46   46   46     Cd   48  --   1.03831812E+02  4.53788585E+01 -2.96613883E-01  1.08356774E+01
  47   47   47     Cd   48  --   1.04915942E+02  4.52685890E+01 -5.33261962E-01  1.08093499E+01
  48   48   48     Cd   48  --   1.02648701E+02  4.67126772E+01 -8.83413784E-01  1.08370702E+01
  49   49   49     Cd   48  --   9.31375741E+01  4.52699639E+01 -7.96822711E-01  1.07706152E+01
  50   50   50     Cd   48  --   9.34607733E+01  4.59791852E+01 -4.27840057E-01  1.07683251E+01
  51   51   51     Cd   48  --   9.32692118E+01  4.52259161E+01 -4.78186965E-01  1.07570822E+01
  52   52   52     Cd   48  --   9.34083616E+01  4.74801449E+01 -7.33696738E-01  1.07683822E+01
  53   53   53     Cd   48  --   9.25269553E+01  4.53322283E+01 -4.83634106E-01  1.07728183E+01
  54   54   54     Cd   48  --   1.02668505E+02  4.59642033E+01 -8.64122739E-01  1.08364194E+01
  55   55   55     Ba   56  --   1.53737870E+02  5.53081626E+01  2.20123016E-01  8.51076103E+00
  56   56   56     Ba   56  --   1.48984423E+02  5.29555218E+01  4.58370890E-02  8.47566666E+00
  57   57   57     Ba   56  --   1.48243771E+02  5.27035258E+01  2.12931218E-02  8.46351076E+00
  58   58   58     Ba   56  --   1.54983460E+02  5.32693093E+01 -6.57468839E-01  8.50007856E+00
  59   59   59     Ba   56  --   1.48648121E+02  5.27554020E+01  2.55920422E-02  8.47678876E+00
  60   60   60     Ba   56  --   1.48777647E+02  5.29237680E+01  6.74431139E-02  8.47622727E+00
------------------------------------------------------------------------------------------------
  Sum                            5.50144373E+03  1.38636894E+03 -1.97377115E-11  4.68000011E+02
```

critic2 took 15.4 s, reading the grids included, with 16 threads (AMD EPYC).

The basins hold 468.000 of the cell's 468 valence electrons, and fill 815.23 of its 815.23 Å³. An atom's charge is the valence count that the calculation gives it, less the electrons N in its basin. Its radius is that of a sphere of the basin's volume.

| Site | Atoms | Fractional position | Valence | N | Charge (e) | Volume (Å³) | Radius (Å) |
| --- | --- | --- | --- | --- | --- | --- | --- |
| Ba1 | 1 | 0.295 0.500 0.071 | 10 | 8.511 | +1.489 | 22.78 | 1.76 |
| Ba2 | 1 | 0.296 0.000 0.916 | 10 | 8.476 | +1.524 | 22.08 | 1.74 |
| Ba3 | 1 | 0.791 0.500 0.421 | 10 | 8.463 | +1.537 | 21.97 | 1.74 |
| Ba4 | 1 | 0.793 0.000 0.122 | 10 | 8.500 | +1.500 | 22.97 | 1.76 |
| Ba5 | 1 | 0.791 0.000 0.265 | 10 | 8.477 | +1.523 | 22.03 | 1.74 |
| Ba6 | 1 | 0.796 0.500 0.742 | 10 | 8.476 | +1.524 | 22.05 | 1.74 |
| Mg1 | 1 | 0.291 0.500 0.305 | 2 | 0.329 | +1.671 | 5.04 | 1.06 |
| Mg2 | 1 | 0.795 0.000 0.646 | 2 | 0.330 | +1.670 | 5.00 | 1.06 |
| Mg3 | 1 | 0.295 0.500 0.626 | 2 | 0.328 | +1.672 | 5.06 | 1.07 |
| Mg4 | 1 | 0.295 0.000 0.702 | 2 | 0.329 | +1.671 | 5.06 | 1.07 |
| Mg5 | 1 | 0.796 0.500 0.956 | 2 | 0.329 | +1.671 | 5.03 | 1.06 |
| Mg6 | 1 | 0.796 0.000 0.033 | 2 | 0.333 | +1.667 | 5.07 | 1.07 |
| Zn1 | 1 | 0.291 0.000 0.382 | 12 | 10.730 | +1.270 | 9.98 | 1.34 |
| Zn2 | 1 | 0.296 0.500 0.011 | 12 | 10.754 | +1.246 | 9.94 | 1.33 |
| Zn3 | 1 | 0.296 0.000 0.977 | 12 | 10.755 | +1.245 | 10.00 | 1.34 |
| Zn4 | 1 | 0.791 0.500 0.360 | 12 | 10.741 | +1.259 | 9.90 | 1.33 |
| Zn5 | 1 | 0.791 0.000 0.326 | 12 | 10.751 | +1.249 | 9.97 | 1.33 |
| Zn6 | 1 | 0.796 0.500 0.681 | 12 | 10.766 | +1.234 | 10.06 | 1.34 |
| Cd1 | 1 | 0.291 0.000 0.462 | 12 | 10.830 | +1.170 | 15.31 | 1.54 |
| Cd2 | 1 | 0.292 0.500 0.163 | 12 | 10.852 | +1.148 | 15.44 | 1.54 |
| Cd3 | 1 | 0.292 0.000 0.524 | 12 | 10.761 | +1.239 | 13.90 | 1.49 |
| Cd4 | 1 | 0.292 0.500 0.225 | 12 | 10.836 | +1.164 | 15.39 | 1.54 |
| Cd5 | 1 | 0.292 0.000 0.586 | 12 | 10.809 | +1.191 | 15.55 | 1.55 |
| Cd6 | 1 | 0.296 0.000 0.782 | 12 | 10.837 | +1.163 | 15.21 | 1.54 |
| Cd7 | 1 | 0.792 0.500 0.493 | 12 | 10.771 | +1.229 | 13.80 | 1.49 |
| Cd8 | 1 | 0.296 0.000 0.845 | 12 | 10.768 | +1.232 | 13.85 | 1.49 |
| Cd9 | 1 | 0.792 0.500 0.557 | 12 | 10.757 | +1.243 | 13.82 | 1.49 |
| Cd10 | 1 | 0.796 0.500 0.813 | 12 | 10.768 | +1.232 | 13.84 | 1.49 |
| Cd11 | 1 | 0.792 0.000 0.194 | 12 | 10.773 | +1.227 | 13.71 | 1.48 |
| Cd12 | 1 | 0.796 0.500 0.876 | 12 | 10.836 | +1.164 | 15.21 | 1.54 |
| O1 | 1 | 0.792 0.000 0.492 | 6 | 7.235 | -1.235 | 11.83 | 1.41 |
| O2 | 1 | 0.292 0.500 0.120 | 6 | 7.372 | -1.372 | 15.52 | 1.55 |
| O3 | 1 | 0.792 0.000 0.556 | 6 | 7.235 | -1.235 | 11.77 | 1.41 |
| O4 | 1 | 0.792 0.500 0.194 | 6 | 7.236 | -1.236 | 11.85 | 1.41 |
| O5 | 1 | 0.295 0.000 0.628 | 6 | 7.552 | -1.552 | 16.67 | 1.58 |
| O6 | 1 | 0.291 0.500 0.267 | 6 | 7.440 | -1.440 | 15.48 | 1.55 |
| O7 | 1 | 0.791 0.000 0.364 | 6 | 7.294 | -1.294 | 12.52 | 1.44 |
| O8 | 1 | 0.291 0.500 0.379 | 6 | 7.322 | -1.322 | 12.64 | 1.44 |
| O9 | 1 | 0.291 0.000 0.420 | 6 | 7.350 | -1.350 | 14.26 | 1.50 |
| O10 | 1 | 0.796 0.500 0.030 | 6 | 7.425 | -1.425 | 13.83 | 1.49 |
| O11 | 1 | 0.796 0.000 0.812 | 6 | 7.233 | -1.233 | 11.91 | 1.42 |
| O12 | 1 | 0.292 0.500 0.463 | 6 | 7.271 | -1.271 | 12.76 | 1.45 |
| O13 | 1 | 0.796 0.000 0.875 | 6 | 7.274 | -1.274 | 12.59 | 1.44 |
| O14 | 1 | 0.292 0.500 0.525 | 6 | 7.234 | -1.234 | 12.12 | 1.42 |
| O15 | 1 | 0.796 0.000 0.958 | 6 | 7.429 | -1.429 | 14.08 | 1.50 |
| O16 | 1 | 0.292 0.500 0.588 | 6 | 7.323 | -1.323 | 14.45 | 1.51 |
| O17 | 1 | 0.795 0.000 0.683 | 6 | 7.552 | -1.552 | 16.07 | 1.57 |
| O18 | 1 | 0.795 0.500 0.643 | 6 | 7.563 | -1.563 | 16.38 | 1.58 |
| O19 | 1 | 0.296 0.000 0.740 | 6 | 7.440 | -1.440 | 15.48 | 1.55 |
| O20 | 1 | 0.791 0.500 0.323 | 6 | 7.457 | -1.457 | 14.66 | 1.52 |
| O21 | 1 | 0.292 0.000 0.163 | 6 | 7.271 | -1.271 | 12.55 | 1.44 |
| O22 | 1 | 0.296 0.500 0.783 | 6 | 7.273 | -1.273 | 12.57 | 1.44 |
| O23 | 1 | 0.292 0.000 0.224 | 6 | 7.273 | -1.273 | 12.63 | 1.44 |
| O24 | 1 | 0.296 0.500 0.846 | 6 | 7.233 | -1.233 | 11.91 | 1.42 |
| O25 | 1 | 0.291 0.000 0.307 | 6 | 7.427 | -1.427 | 14.05 | 1.50 |
| O26 | 1 | 0.796 0.500 0.918 | 6 | 7.442 | -1.442 | 15.46 | 1.55 |
| O27 | 1 | 0.296 0.000 0.015 | 6 | 7.459 | -1.459 | 14.66 | 1.52 |
| O28 | 1 | 0.296 0.500 0.974 | 6 | 7.457 | -1.457 | 14.63 | 1.52 |
| O29 | 1 | 0.795 0.000 0.072 | 6 | 7.519 | -1.519 | 16.91 | 1.59 |
| O30 | 1 | 0.295 0.500 0.700 | 6 | 7.430 | -1.430 | 14.03 | 1.50 |

For an error bar the charges were found again in r²SCAN with lighter settings: 500 eV, a 2×2×1 mesh, a grid of 48×64×750 points and no rVV10.

```
* Integrated atomic properties
# Integrable properties 1 to 4
# Id   cp   ncp   Name  Z   mult     Volume            Pop             Lap          electrons
  1    1    1      O    8   --   7.99518692E+01  9.40193575E+00  6.24964305E+00  7.24555408E+00
  2    2    2      O    8   --   1.04684018E+02  9.50092955E+00  1.18966808E+01  7.37375605E+00
  3    3    3      O    8   --   7.95547822E+01  9.43271960E+00  1.71891404E+01  7.24694934E+00
  4    4    4      O    8   --   8.00235287E+01  9.30883736E+00  7.68802537E+00  7.24702731E+00
  5    5    5      O    8   --   1.12528894E+02  9.75247242E+00 -2.52103577E-01  7.55151519E+00
  6    6    6      O    8   --   1.04506053E+02  9.56031555E+00 -7.41232647E-01  7.44422035E+00
  7    7    7      O    8   --   8.46505708E+01  9.56224935E+00 -1.23193761E+01  7.30231715E+00
  8    8    8      O    8   --   8.53099198E+01  9.37100177E+00 -3.58582379E+00  7.32899404E+00
  9    9    9      O    8   --   9.62752655E+01  9.69391716E+00 -1.68940190E+00  7.35393065E+00
  10   10   10     O    8   --   9.31808098E+01  9.52020335E+00 -9.34735788E-01  7.42783707E+00
  11   11   11     O    8   --   8.05325898E+01  9.32812974E+00  3.28173797E+00  7.24642918E+00
  12   12   12     O    8   --   8.59958876E+01  9.48071607E+00  2.14730016E+00  7.27000621E+00
  13   13   13     O    8   --   8.48315360E+01  9.39674452E+00  4.58290347E+00  7.27123353E+00
  14   14   14     O    8   --   8.20745948E+01  9.53171238E+00  3.69184092E+00  7.25369999E+00
  15   15   15     O    8   --   9.49368432E+01  9.47571321E+00 -9.99196508E-01  7.43541519E+00
  16   16   16     O    8   --   9.73986755E+01  9.38178768E+00  4.51182693E-01  7.32700365E+00
  17   17   17     O    8   --   1.08303718E+02  9.59555237E+00 -1.11001321E+00  7.55060514E+00
  18   18   18     O    8   --   1.10488339E+02  9.63031918E+00 -9.03026719E-01  7.56137955E+00
  19   19   19     O    8   --   1.04505503E+02  9.53943713E+00 -7.29689406E-02  7.44395598E+00
  20   20   20     O    8   --   9.89585311E+01  9.80675716E+00 -7.22235031E+00  7.45853250E+00
  21   21   21     O    8   --   8.45869574E+01  9.44164727E+00  2.14965761E+01  7.26999257E+00
  22   22   22     O    8   --   8.46677553E+01  9.26707263E+00  1.71379873E+00  7.27005882E+00
  23   23   23     O    8   --   8.52241244E+01  9.49361126E+00  5.10282705E+00  7.27564974E+00
  24   24   24     O    8   --   8.04876431E+01  9.25486143E+00  1.72234576E+00  7.24617860E+00
  25   25   25     O    8   --   9.47743076E+01  9.46408711E+00 -1.16862346E+00  7.43220295E+00
  26   26   26     O    8   --   1.04307292E+02  9.46445990E+00  2.10282959E+00  7.44584514E+00
  27   27   27     O    8   --   9.90541415E+01  9.53605361E+00 -1.86130043E+00  7.46028745E+00
  28   28   28     O    8   --   9.87814994E+01  9.50945020E+00 -3.72616661E+00  7.45718363E+00
  29   29   29     O    8   --   1.14147674E+02  9.57006411E+00  3.54114178E-01  7.52626971E+00
  30   30   30     O    8   --   9.46017136E+01  9.60004182E+00 -8.63594992E-01  7.43590570E+00
  31   31   31     Mg   12  --   3.41032565E+01  1.06557460E+01  7.02104775E-01  3.29286234E-01
  32   32   32     Mg   12  --   3.38467152E+01  1.08189372E+01  4.21682635E-01  3.30020079E-01
  33   33   33     Mg   12  --   3.42928224E+01  1.05398596E+01  7.00908655E-01  3.27620450E-01
  34   34   34     Mg   12  --   3.42847906E+01  1.04749124E+01  7.05240445E-01  3.28185139E-01
  35   35   35     Mg   12  --   3.40796690E+01  1.08149765E+01  2.87959891E-01  3.29814392E-01
  36   36   36     Mg   12  --   3.43513233E+01  1.07508183E+01  3.60434544E-01  3.33718009E-01
  37   37   37     Zn   30  --   6.70445855E+01  3.21841162E+01  5.07112196E+00  1.07201172E+01
  38   38   38     Zn   30  --   6.70199313E+01  2.89107172E+01  1.71217181E+00  1.07460711E+01
  39   39   39     Zn   30  --   6.73336790E+01  3.33394556E+01  4.75649404E+00  1.07463772E+01
  40   40   40     Zn   30  --   6.66725181E+01  4.59816488E+01  1.61118938E+01  1.07311741E+01
  41   41   41     Zn   30  --   6.72265128E+01  3.12543348E+01  1.44612821E+01  1.07424437E+01
  42   42   42     Zn   30  --   6.78074804E+01  2.90187734E+01  1.70359535E+00  1.07593487E+01
  43   43   43     Cd   48  --   1.03361121E+02  4.61477823E+01 -2.28162825E+00  1.08267032E+01
  44   44   44     Cd   48  --   1.04384210E+02  1.03038962E+02 -2.82292937E+01  1.08509433E+01
  45   45   45     Cd   48  --   9.36844458E+01  5.19491735E+01 -3.26072444E+00  1.07503653E+01
  46   46   46     Cd   48  --   1.03884810E+02  4.55719487E+01 -6.60825865E+00  1.08327174E+01
  47   47   47     Cd   48  --   1.05012172E+02  4.59798432E+01 -2.96108899E+00  1.08043148E+01
  48   48   48     Cd   48  --   1.02717846E+02  4.53384825E+01 -1.64715666E+00  1.08349782E+01
  49   49   49     Cd   48  --   9.29979632E+01  5.90604115E+01 -5.49652967E+00  1.07642340E+01
  50   50   50     Cd   48  --   9.34104948E+01  4.53536800E+01 -1.46672843E+00  1.07638505E+01
  51   51   51     Cd   48  --   9.30024543E+01  8.83251923E+01 -1.52220115E+01  1.07478305E+01
  52   52   52     Cd   48  --   9.33578439E+01  4.96044720E+01 -3.59528355E+00  1.07639956E+01
  53   53   53     Cd   48  --   9.25085707E+01  6.78245604E+01 -1.00433146E+01  1.07716660E+01
  54   54   54     Cd   48  --   1.02797555E+02  5.34664547E+01 -5.90577353E+00  1.08349044E+01
  55   55   55     Ba   56  --   1.53624338E+02  5.52623057E+01  6.70245780E-01  8.50507382E+00
  56   56   56     Ba   56  --   1.48928750E+02  5.66901160E+01 -9.80510990E-01  8.46972633E+00
  57   57   57     Ba   56  --   1.48188319E+02  5.37852031E+01 -1.73659495E+00  8.45830160E+00
  58   58   58     Ba   56  --   1.54941512E+02  5.42078488E+01  1.78215856E+00  8.49579191E+00
  59   59   59     Ba   56  --   1.48551883E+02  1.58217118E+02 -1.22825982E+01  8.47035403E+00
  60   60   60     Ba   56  --   1.48701113E+02  5.36298582E+01  4.91704645E-02  8.47012889E+00
------------------------------------------------------------------------------------------------
  Sum                            5.50144373E+03  1.68307051E+03  1.01544259E-10  4.67999992E+02
```

critic2 took 10.5 s, reading the grids included, with 16 threads (AMD EPYC).

Then they were found with those settings in the hybrid HSE06.

```
       N       E                     dE             d eps       ncg     rms          rms(c)
DAV:   1    -0.366201934311E+03   -0.36620E+03   -0.80484E+00  3148   0.330E+01    0.317E+00
DAV:   2    -0.366359360137E+03   -0.15743E+00   -0.12455E+00  3060   0.480E+00    0.288E+00
DAV:   3    -0.366360670027E+03   -0.13099E-02   -0.94123E-02  3220   0.207E+00    0.207E+00
DAV:   4    -0.366360390893E+03    0.27913E-03   -0.22463E-02  2704   0.113E+00    0.155E+00
DAV:   5    -0.366359988178E+03    0.40271E-03   -0.31836E-03  1516   0.453E-01    0.115E+00
DAV:   6    -0.366359609486E+03    0.37869E-03   -0.18340E-03  1296   0.241E-01    0.852E-01
DAV:   7    -0.366359381551E+03    0.22793E-03   -0.87286E-04  1164   0.187E-01    0.637E-01
DAV:   8    -0.366359291874E+03    0.89678E-04   -0.85707E-04  1152   0.175E-01    0.476E-01
DAV:   9    -0.366359260570E+03    0.31303E-04   -0.62541E-04  1112   0.170E-01    0.357E-01
DAV:  10    -0.366359269035E+03   -0.84641E-05   -0.58639E-04  1112   0.148E-01    0.269E-01
DAV:  11    -0.366359280260E+03   -0.11226E-04   -0.42609E-04  1100   0.154E-01    0.203E-01
DAV:  12    -0.366359299817E+03   -0.19557E-04   -0.39555E-04  1108   0.116E-01    0.154E-01
DAV:  13    -0.366359314546E+03   -0.14729E-04   -0.28052E-04  1108   0.130E-01    0.117E-01
DAV:  14    -0.366359328928E+03   -0.14382E-04   -0.26076E-04  1096   0.893E-02
   1 F= -.36635933E+03 E0= -.36635933E+03  d E =-.562039E-17
```

```
* Integrated atomic properties
# Integrable properties 1 to 4
# Id   cp   ncp   Name  Z   mult     Volume            Pop             Lap          electrons
  1    1    1      O    8   --   8.07096737E+01  9.41967163E+00  6.26437861E+00  7.26351386E+00
  2    2    2      O    8   --   1.05548571E+02  9.52396513E+00  1.19688664E+01  7.39733069E+00
  3    3    3      O    8   --   8.02805258E+01  9.44975385E+00  1.71578301E+01  7.26413309E+00
  4    4    4      O    8   --   8.08075023E+01  9.32701097E+00  8.10076512E+00  7.26442039E+00
  5    5    5      O    8   --   1.12715264E+02  9.75261925E+00 -2.62107154E-01  7.55208390E+00
  6    6    6      O    8   --   1.05056117E+02  9.57366801E+00 -8.17804160E-01  7.45872965E+00
  7    7    7      O    8   --   8.54738744E+01  9.57806527E+00 -1.27859071E+01  7.31756127E+00
  8    8    8      O    8   --   8.61259096E+01  9.39099823E+00 -3.65210373E+00  7.34839259E+00
  9    9    9      O    8   --   9.70677875E+01  9.71208852E+00 -1.88286675E+00  7.37330558E+00
  10   10   10     O    8   --   9.37101397E+01  9.53274058E+00 -9.03675844E-01  7.43993254E+00
  11   11   11     O    8   --   8.12901318E+01  9.34583429E+00  3.27957703E+00  7.26414983E+00
  12   12   12     O    8   --   8.67137824E+01  9.50057712E+00  2.23614049E+00  7.28979698E+00
  13   13   13     O    8   --   8.55202319E+01  9.41638833E+00  4.58955251E+00  7.29044666E+00
  14   14   14     O    8   --   8.27980834E+01  9.54915570E+00  3.50462655E+00  7.27143739E+00
  15   15   15     O    8   --   9.54583448E+01  9.48722836E+00 -9.37745675E-01  7.44646541E+00
  16   16   16     O    8   --   9.79489378E+01  9.39313274E+00  6.21204561E-01  7.33866514E+00
  17   17   17     O    8   --   1.08465743E+02  9.59819963E+00 -1.08883528E+00  7.55296710E+00
  18   18   18     O    8   --   1.10618381E+02  9.62963048E+00 -8.82997227E-01  7.56049328E+00
  19   19   19     O    8   --   1.05068404E+02  9.55248474E+00 -1.00472693E-01  7.45875806E+00
  20   20   20     O    8   --   9.93296698E+01  9.81330701E+00 -7.29034368E+00  7.46422658E+00
  21   21   21     O    8   --   8.52973117E+01  9.46111612E+00  2.14341515E+01  7.28965690E+00
  22   22   22     O    8   --   8.53533066E+01  9.28677188E+00  1.71788636E+00  7.28938394E+00
  23   23   23     O    8   --   8.59072157E+01  9.51252241E+00  5.11914788E+00  7.29408236E+00
  24   24   24     O    8   --   8.12467348E+01  9.27262048E+00  1.73133357E+00  7.26384390E+00
  25   25   25     O    8   --   9.53276763E+01  9.47723087E+00 -1.06940961E+00  7.44437059E+00
  26   26   26     O    8   --   1.04857240E+02  9.47728371E+00  2.14608728E+00  7.46028365E+00
  27   27   27     O    8   --   9.94276316E+01  9.54219214E+00 -1.91948779E+00  7.46596113E+00
  28   28   28     O    8   --   9.91527910E+01  9.51561453E+00 -3.89467795E+00  7.46286062E+00
  29   29   29     O    8   --   1.14744400E+02  9.58453494E+00  3.17875271E-01  7.54117874E+00
  30   30   30     O    8   --   9.51191076E+01  9.61170939E+00 -8.37874239E-01  7.44714972E+00
  31   31   31     Mg   12  --   3.42005609E+01  1.06626056E+01  6.89318220E-01  3.35538754E-01
  32   32   32     Mg   12  --   3.39665617E+01  1.08259810E+01  4.11442439E-01  3.36690943E-01
  33   33   33     Mg   12  --   3.44007694E+01  1.05463682E+01  6.78664237E-01  3.33851102E-01
  34   34   34     Mg   12  --   3.43930588E+01  1.04818840E+01  6.91230973E-01  3.34613170E-01
  35   35   35     Mg   12  --   3.41783718E+01  1.08218564E+01  2.72341831E-01  3.36121734E-01
  36   36   36     Mg   12  --   3.44479431E+01  1.07576034E+01  3.29218645E-01  3.39921690E-01
  37   37   37     Zn   30  --   6.61642532E+01  3.21689309E+01  5.16047452E+00  1.07049333E+01
  38   38   38     Zn   30  --   6.61917469E+01  2.88948018E+01  1.76936908E+00  1.07298669E+01
  39   39   39     Zn   30  --   6.65016961E+01  3.33230470E+01  4.74827521E+00  1.07299923E+01
  40   40   40     Zn   30  --   6.58447477E+01  4.59659626E+01  1.63080269E+01  1.07155181E+01
  41   41   41     Zn   30  --   6.63779072E+01  3.12384821E+01  1.54882644E+01  1.07260456E+01
  42   42   42     Zn   30  --   6.69230654E+01  2.90019583E+01  1.70628945E+00  1.07422295E+01
  43   43   43     Cd   48  --   1.02409027E+02  4.61248130E+01 -2.16106570E+00  1.08041614E+01
  44   44   44     Cd   48  --   1.03445090E+02  1.03015272E+02 -2.86013811E+01  1.08278806E+01
  45   45   45     Cd   48  --   9.29493944E+01  5.19288145E+01 -3.32677411E+00  1.07308888E+01
  46   46   46     Cd   48  --   1.02972816E+02  4.55494097E+01 -6.60317756E+00  1.08101085E+01
  47   47   47     Cd   48  --   1.04143878E+02  4.59593991E+01 -2.92942478E+00  1.07845340E+01
  48   48   48     Cd   48  --   1.01841478E+02  4.53174879E+01 -1.62868561E+00  1.08140570E+01
  49   49   49     Cd   48  --   9.22732694E+01  5.90418794E+01 -5.56218216E+00  1.07462653E+01
  50   50   50     Cd   48  --   9.26753405E+01  4.53345478E+01 -1.50210002E+00  1.07452354E+01
  51   51   51     Cd   48  --   9.22969150E+01  8.83070488E+01 -1.51903543E+01  1.07307406E+01
  52   52   52     Cd   48  --   9.26267367E+01  4.95854701E+01 -3.59028571E+00  1.07454737E+01
  53   53   53     Cd   48  --   9.18118668E+01  6.78075210E+01 -1.02465161E+01  1.07552428E+01
  54   54   54     Cd   48  --   1.01921841E+02  5.34453658E+01 -5.96375102E+00  1.08139811E+01
  55   55   55     Ba   56  --   1.52871524E+02  5.52407664E+01  6.23078931E-01  8.48288555E+00
  56   56   56     Ba   56  --   1.48375597E+02  5.66709361E+01 -8.15204398E-01  8.45061122E+00
  57   57   57     Ba   56  --   1.47691173E+02  5.37666745E+01 -1.45228316E+00  8.43958937E+00
  58   58   58     Ba   56  --   1.54250944E+02  5.41865248E+01  1.75600843E+00  8.47519575E+00
  59   59   59     Ba   56  --   1.48001809E+02  1.58196814E+02 -1.29545319E+01  8.45130413E+00
  60   60   60     Ba   56  --   1.48153852E+02  5.36106035E+01  3.26002984E-02  8.45093235E+00
------------------------------------------------------------------------------------------------
  Sum                            5.50144373E+03  1.68306695E+03  7.92607230E-11  4.67999992E+02
```

The error bar is the root of the sum of the squares of the two changes in each element's mean. It covers the settings and the choice between these two functionals, and not the choice of how to divide space.

| Element | First run (e) | Lighter settings (e) | HSE06 (e) | ± |
| --- | --- | --- | --- | --- |
| Ba | +1.516 | +1.522 | +1.542 | 0.021 |
| Mg | +1.670 | +1.670 | +1.664 | 0.006 |
| Zn | +1.250 | +1.259 | +1.275 | 0.018 |
| Cd | +1.200 | +1.204 | +1.224 | 0.020 |
| O | -1.367 | -1.372 | -1.386 | 0.015 |

Hirshfeld's rule divides space otherwise. It shares the density at each point among the atoms in proportion to their free, neutral densities, and usually gives smaller charges. Here it was applied to the smooth valence density of the first run.

```
* Integrated atomic properties
# Integrable properties 1 to 4
# Id   cp   ncp   Name  Z   mult     Volume            Pop             Lap          electrons
  1    1    1      O    8   --   5.15367187E+01  8.38531667E+00 -2.16374091E+00  6.36523911E+00
  2    2    2      O    8   --   6.05414006E+01  8.41816372E+00 -2.57921762E+00  6.42524831E+00
  3    3    3      O    8   --   5.15611182E+01  8.36873470E+00 -2.13501793E+00  6.37320384E+00
  4    4    4      O    8   --   5.12239782E+01  8.34808212E+00 -2.20153441E+00  6.35275798E+00
  5    5    5      O    8   --   5.56157277E+01  8.42927481E+00 -2.77125965E+00  6.34298822E+00
  6    6    6      O    8   --   5.90303315E+01  8.41751671E+00 -2.62545490E+00  6.40958999E+00
  7    7    7      O    8   --   5.02851665E+01  8.30212476E+00 -2.26911759E+00  6.31784950E+00
  8    8    8      O    8   --   5.25114275E+01  8.36186934E+00 -2.36602456E+00  6.36615357E+00
  9    9    9      O    8   --   5.79699818E+01  8.42366550E+00 -2.42108546E+00  6.41345792E+00
  10   10   10     O    8   --   5.31020758E+01  8.35919149E+00 -2.66004169E+00  6.34326147E+00
  11   11   11     O    8   --   5.18047881E+01  8.37255139E+00 -2.16275245E+00  6.36481858E+00
  12   12   12     O    8   --   5.46420909E+01  8.38031643E+00 -2.27997784E+00  6.39106226E+00
  13   13   13     O    8   --   5.40822772E+01  8.43735791E+00 -2.29621826E+00  6.39017822E+00
  14   14   14     O    8   --   5.29768740E+01  8.38718492E+00 -2.11441775E+00  6.38600634E+00
  15   15   15     O    8   --   5.37621951E+01  8.35963996E+00 -2.64320291E+00  6.34796545E+00
  16   16   16     O    8   --   5.56421844E+01  8.39921355E+00 -2.27108150E+00  6.37621408E+00
  17   17   17     O    8   --   5.37502594E+01  8.42483254E+00 -2.78857325E+00  6.32651219E+00
  18   18   18     O    8   --   5.44880540E+01  8.40462712E+00 -2.78093070E+00  6.32961365E+00
  19   19   19     O    8   --   5.90015826E+01  8.44380734E+00 -2.62748214E+00  6.40965761E+00
  20   20   20     O    8   --   5.23960867E+01  8.34485877E+00 -2.59160584E+00  6.32198501E+00
  21   21   21     O    8   --   5.40517738E+01  8.38014332E+00 -2.30187885E+00  6.38908327E+00
  22   22   22     O    8   --   5.40192873E+01  8.44629589E+00 -2.29680984E+00  6.38958357E+00
  23   23   23     O    8   --   5.42811073E+01  8.39323820E+00 -2.29586199E+00  6.39148844E+00
  24   24   24     O    8   --   5.17885560E+01  8.37122934E+00 -2.16258714E+00  6.36468423E+00
  25   25   25     O    8   --   5.37725957E+01  8.34543123E+00 -2.63537207E+00  6.34807493E+00
  26   26   26     O    8   --   5.89384976E+01  8.43669324E+00 -2.62763374E+00  6.40987728E+00
  27   27   27     O    8   --   5.23469375E+01  8.35104993E+00 -2.61595113E+00  6.31823394E+00
  28   28   28     O    8   --   5.22212798E+01  8.35845805E+00 -2.59677504E+00  6.31848784E+00
  29   29   29     O    8   --   6.09935047E+01  8.43755762E+00 -2.80523583E+00  6.42946917E+00
  30   30   30     O    8   --   5.34266709E+01  8.40109860E+00 -2.65962387E+00  6.34294015E+00
  31   31   31     Mg   12  --   9.67891623E+01  1.15507482E+01  3.21819016E+00  1.77533502E+00
  32   32   32     Mg   12  --   1.00418560E+02  1.17418698E+01  3.29935095E+00  1.72443128E+00
  33   33   33     Mg   12  --   1.04239155E+02  1.17245641E+01  3.38156022E+00  1.73310587E+00
  34   34   34     Mg   12  --   9.65464453E+01  1.15832483E+01  3.13090006E+00  1.75668448E+00
  35   35   35     Mg   12  --   9.64681379E+01  1.16137969E+01  3.21443663E+00  1.77327425E+00
  36   36   36     Mg   12  --   9.57215034E+01  1.17694758E+01  3.13653254E+00  1.77150933E+00
  37   37   37     Zn   30  --   9.75358645E+01  2.92517157E+01  1.62060249E+00  1.16062948E+01
  38   38   38     Zn   30  --   9.56584380E+01  3.20360599E+01  1.40876249E+00  1.15731799E+01
  39   39   39     Zn   30  --   9.62708382E+01  2.98553650E+01  1.45467969E+00  1.15748865E+01
  40   40   40     Zn   30  --   9.67120996E+01  2.92016204E+01  1.75934401E+00  1.16215574E+01
  41   41   41     Zn   30  --   9.69259711E+01  2.86112313E+01  1.55485968E+00  1.15882123E+01
  42   42   42     Zn   30  --   9.57664707E+01  3.05587209E+01  1.24826890E+00  1.15505750E+01
  43   43   43     Cd   48  --   1.26042333E+02  4.62232955E+01  1.37042876E+00  1.15439621E+01
  44   44   44     Cd   48  --   1.25536821E+02  4.59540315E+01  1.25362339E+00  1.15353492E+01
  45   45   45     Cd   48  --   1.21784276E+02  4.62407340E+01  2.08841818E+00  1.15993312E+01
  46   46   46     Cd   48  --   1.25830466E+02  4.60502230E+01  1.30064451E+00  1.15313813E+01
  47   47   47     Cd   48  --   1.30264987E+02  4.59997178E+01  1.65334637E+00  1.15478524E+01
  48   48   48     Cd   48  --   1.25089651E+02  4.74002863E+01  1.33429569E+00  1.15496085E+01
  49   49   49     Cd   48  --   1.21256907E+02  4.60984477E+01  1.99864506E+00  1.16126099E+01
  50   50   50     Cd   48  --   1.21125096E+02  4.67954610E+01  1.96280980E+00  1.15982691E+01
  51   51   51     Cd   48  --   1.23320200E+02  4.60755638E+01  2.12047657E+00  1.16174740E+01
  52   52   52     Cd   48  --   1.21061490E+02  4.82967397E+01  1.96149918E+00  1.15987126E+01
  53   53   53     Cd   48  --   1.20138322E+02  4.61434400E+01  1.86025254E+00  1.16010081E+01
  54   54   54     Cd   48  --   1.25132855E+02  4.66527791E+01  1.33955136E+00  1.15498016E+01
  55   55   55     Ba   56  --   2.03893025E+02  5.64116833E+01  3.57751428E+00  9.57806687E+00
  56   56   56     Ba   56  --   2.00231678E+02  5.42011963E+01  4.36530711E+00  9.67101710E+00
  57   57   57     Ba   56  --   2.01140508E+02  5.40146446E+01  4.64730859E+00  9.75254750E+00
  58   58   58     Ba   56  --   2.08617052E+02  5.44488953E+01  3.74677280E+00  9.66083917E+00
  59   59   59     Ba   56  --   2.00142791E+02  5.40045509E+01  4.37103887E+00  9.67598400E+00
  60   60   60     Ba   56  --   2.00018092E+02  5.41693072E+01  4.36704598E+00  9.67146429E+00
------------------------------------------------------------------------------------------------
  Sum                            5.50144373E+03  1.38636894E+03  1.14807719E-10  4.68000011E+02
```

critic2 took 33.4 s, reading the grids included, with 16 threads (AMD EPYC).

| Element | Valence | Mean N | Hirshfeld charge (e) | Bader charge (e) |
| --- | --- | --- | --- | --- |
| Ba | 10 | 9.668 | +0.332 | +1.516 |
| Mg | 2 | 1.756 | +0.244 | +1.670 |
| Zn | 12 | 11.586 | +0.414 | +1.250 |
| Cd | 12 | 11.574 | +0.426 | +1.200 |
| O | 6 | 6.369 | -0.369 | -1.367 |

The nominal charges are oxidation states that were assumed with the composition, and not calculated, so they need not be this structure's. Against them the mean Bader charges are Ba +1.52 for +2 (76%), Mg +1.67 for +2 (84%), Zn +1.25 for +2 (63%), Cd +1.20 for +2 (60%) and O -1.37 for -2 (68%).

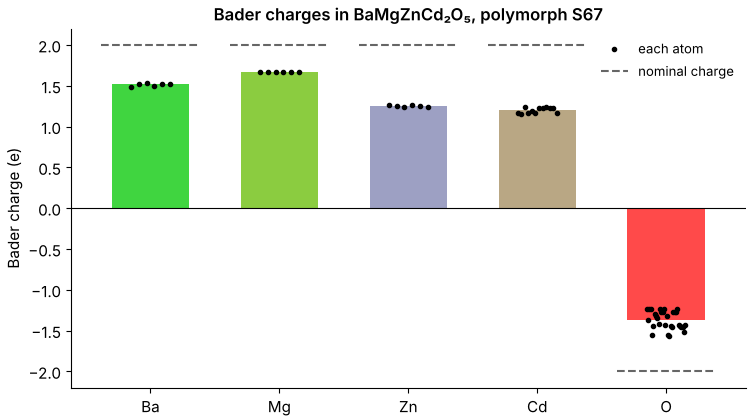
The Bader charge of each atom (dots) and each element's mean (bars), with the assumed nominal charges (dashed).

Neighbours are pairs with no third atom in the sphere that they span, and within 1.2 times either atom's nearest distance, with each distance scaled by the two covalent radii. A contact with under a fifth of the density of the densest one between the same elements is left out, as is one whose line dips twice. Along each pair's straight line the density of all electrons was interpolated, and its least value found. That lies close to the bond critical point of an unbent bond. It is low where closed shells touch, and higher where electrons are shared. Its place divides the distance into two radii.

| Pair | Distance (Å) | In the cell | Least density (e/Å³) | First radius (Å) | Second radius (Å) |
| --- | --- | --- | --- | --- | --- |
| Zn2–O28 | 1.959 | 1 | 0.615 | 0.96 | 1.00 |
| Zn4–O20 | 1.964 | 1 | 0.607 | 0.96 | 1.00 |
| Zn6–O18 | 1.964 | 1 | 0.609 | 0.96 | 1.00 |
| Zn3–O27 | 1.972 | 1 | 0.597 | 0.97 | 1.01 |
| Zn5–O7 | 1.974 | 1 | 0.596 | 0.97 | 1.01 |
| Zn1–O9 | 1.978 | 1 | 0.584 | 0.97 | 1.01 |
| Zn1–O7 | 1.994 | 2 | 0.567 | 0.98 | 1.02 |
| Zn5–O25 | 2.008 | 2 | 0.557 | 0.98 | 1.02 |
| Zn4–O8 | 2.009 | 2 | 0.556 | 0.96 | 1.04 |
| Zn6–O30 | 2.010 | 2 | 0.555 | 0.98 | 1.03 |
| Zn3–O15 | 2.014 | 2 | 0.550 | 0.98 | 1.04 |
| Zn2–O10 | 2.016 | 1 | 0.547 | 0.97 | 1.05 |
| Zn2–O10 | 2.017 | 1 | 0.548 | 0.97 | 1.05 |
| Zn1–O8 | 2.233 | 2 | 0.335 | 1.09 | 1.14 |
| Zn4–O7 | 2.236 | 2 | 0.331 | 1.10 | 1.14 |
| Cd5–O5 | 2.205 | 1 | 0.472 | 1.15 | 1.06 |
| Cd1–O9 | 2.214 | 1 | 0.457 | 1.15 | 1.06 |
| Cd6–O19 | 2.216 | 1 | 0.464 | 1.15 | 1.06 |
| Cd12–O26 | 2.217 | 1 | 0.464 | 1.15 | 1.06 |
| Cd2–O2 | 2.218 | 1 | 0.469 | 1.15 | 1.06 |
| Cd4–O6 | 2.223 | 1 | 0.458 | 1.16 | 1.07 |
| Cd1–O12 | 2.227 | 2 | 0.449 | 1.16 | 1.07 |
| Cd2–O21 | 2.227 | 2 | 0.449 | 1.16 | 1.07 |
| Cd4–O23 | 2.227 | 2 | 0.449 | 1.16 | 1.07 |
| Cd7–O1 | 2.227 | 2 | 0.446 | 1.16 | 1.07 |
| Cd11–O4 | 2.227 | 2 | 0.446 | 1.16 | 1.07 |
| Cd3–O14 | 2.228 | 2 | 0.447 | 1.16 | 1.07 |
| Cd6–O22 | 2.228 | 2 | 0.448 | 1.16 | 1.07 |
| Cd8–O24 | 2.228 | 2 | 0.446 | 1.16 | 1.07 |
| Cd9–O3 | 2.228 | 2 | 0.446 | 1.16 | 1.07 |
| Cd10–O11 | 2.228 | 2 | 0.446 | 1.16 | 1.07 |
| Cd12–O13 | 2.228 | 2 | 0.448 | 1.16 | 1.07 |
| Cd5–O16 | 2.229 | 2 | 0.447 | 1.16 | 1.07 |
| Cd5–O3 | 2.337 | 2 | 0.354 | 1.22 | 1.12 |
| Cd10–O22 | 2.340 | 2 | 0.356 | 1.22 | 1.12 |
| Cd12–O24 | 2.341 | 2 | 0.351 | 1.22 | 1.12 |
| Cd6–O11 | 2.342 | 2 | 0.349 | 1.22 | 1.12 |
| Cd8–O13 | 2.343 | 2 | 0.354 | 1.22 | 1.12 |
| Cd9–O16 | 2.349 | 1 | 0.346 | 1.22 | 1.13 |
| Cd9–O16 | 2.351 | 1 | 0.345 | 1.22 | 1.13 |
| Cd1–O1 | 2.352 | 1 | 0.341 | 1.22 | 1.13 |
| Cd1–O1 | 2.353 | 1 | 0.341 | 1.22 | 1.13 |
| Cd7–O12 | 2.357 | 1 | 0.344 | 1.23 | 1.13 |
| Cd7–O12 | 2.358 | 1 | 0.343 | 1.23 | 1.13 |
| Cd11–O23 | 2.371 | 1 | 0.334 | 1.23 | 1.14 |
| Cd11–O21 | 2.372 | 1 | 0.333 | 1.23 | 1.14 |
| Cd11–O23 | 2.372 | 1 | 0.333 | 1.23 | 1.14 |
| Cd11–O21 | 2.373 | 1 | 0.332 | 1.23 | 1.14 |
| Cd4–O4 | 2.381 | 1 | 0.321 | 1.24 | 1.14 |
| Cd4–O4 | 2.382 | 1 | 0.320 | 1.24 | 1.14 |
| Cd2–O4 | 2.392 | 1 | 0.313 | 1.24 | 1.15 |
| Cd2–O4 | 2.393 | 1 | 0.312 | 1.24 | 1.15 |
| Cd3–O3 | 2.416 | 1 | 0.296 | 1.26 | 1.16 |
| Cd3–O3 | 2.418 | 1 | 0.296 | 1.26 | 1.16 |
| Cd3–O1 | 2.423 | 1 | 0.294 | 1.26 | 1.16 |
| Cd3–O1 | 2.424 | 1 | 0.293 | 1.26 | 1.16 |
| Cd7–O14 | 2.426 | 1 | 0.294 | 1.26 | 1.16 |
| Cd7–O14 | 2.427 | 1 | 0.293 | 1.26 | 1.16 |
| Cd9–O14 | 2.430 | 1 | 0.291 | 1.26 | 1.17 |
| Cd9–O14 | 2.431 | 1 | 0.290 | 1.26 | 1.17 |
| Cd8–O11 | 2.459 | 2 | 0.272 | 1.28 | 1.18 |
| Cd10–O24 | 2.459 | 2 | 0.272 | 1.28 | 1.18 |
| Mg2–O5 | 1.975 | 2 | 0.358 | 0.87 | 1.11 |
| Mg1–O20 | 1.976 | 2 | 0.357 | 0.85 | 1.13 |
| Mg5–O28 | 1.976 | 2 | 0.357 | 0.85 | 1.13 |
| Mg3–O18 | 1.978 | 2 | 0.356 | 0.85 | 1.13 |
| Mg2–O17 | 1.981 | 1 | 0.354 | 0.85 | 1.13 |
| Mg6–O27 | 1.986 | 2 | 0.348 | 0.85 | 1.13 |
| Mg5–O26 | 1.990 | 1 | 0.340 | 0.88 | 1.11 |
| Mg4–O17 | 1.993 | 2 | 0.343 | 0.86 | 1.14 |
| Mg1–O6 | 1.994 | 1 | 0.337 | 0.88 | 1.12 |
| Mg4–O19 | 1.997 | 1 | 0.334 | 0.88 | 1.12 |
| Mg3–O16 | 2.005 | 1 | 0.334 | 0.86 | 1.14 |
| Mg6–O29 | 2.016 | 1 | 0.337 | 0.87 | 1.15 |
| Mg2–O18 | 2.229 | 2 | 0.192 | 0.94 | 1.29 |
| Mg4–O30 | 2.229 | 2 | 0.192 | 0.94 | 1.29 |
| Mg1–O25 | 2.230 | 2 | 0.192 | 0.94 | 1.29 |
| Mg3–O5 | 2.230 | 2 | 0.193 | 0.94 | 1.29 |
| Mg5–O15 | 2.230 | 2 | 0.192 | 0.94 | 1.29 |
| Mg6–O10 | 2.232 | 2 | 0.191 | 0.94 | 1.29 |
| Ba1–O2 | 2.587 | 1 | 0.276 | 1.40 | 1.19 |
| Ba4–O29 | 2.656 | 1 | 0.247 | 1.43 | 1.22 |
| Ba1–O10 | 2.753 | 1 | 0.202 | 1.49 | 1.27 |
| Ba1–O10 | 2.755 | 1 | 0.201 | 1.49 | 1.27 |
| Ba4–O21 | 2.757 | 1 | 0.202 | 1.49 | 1.27 |
| Ba4–O21 | 2.760 | 1 | 0.201 | 1.49 | 1.27 |
| Ba5–O23 | 2.772 | 1 | 0.196 | 1.50 | 1.28 |
| Ba5–O23 | 2.773 | 1 | 0.195 | 1.50 | 1.28 |
| Ba3–O8 | 2.794 | 2 | 0.185 | 1.51 | 1.29 |
| Ba6–O22 | 2.794 | 2 | 0.187 | 1.51 | 1.29 |
| Ba2–O13 | 2.795 | 1 | 0.186 | 1.51 | 1.29 |
| Ba2–O13 | 2.796 | 1 | 0.186 | 1.51 | 1.29 |
| Ba6–O30 | 2.802 | 1 | 0.182 | 1.51 | 1.29 |
| Ba6–O30 | 2.804 | 1 | 0.182 | 1.51 | 1.29 |
| Ba2–O15 | 2.811 | 1 | 0.179 | 1.52 | 1.29 |
| Ba2–O15 | 2.813 | 1 | 0.179 | 1.52 | 1.29 |
| Ba5–O25 | 2.813 | 1 | 0.179 | 1.52 | 1.29 |
| Ba3–O12 | 2.814 | 1 | 0.179 | 1.52 | 1.29 |
| Ba5–O25 | 2.814 | 1 | 0.178 | 1.52 | 1.29 |
| Ba3–O12 | 2.816 | 1 | 0.179 | 1.52 | 1.30 |
| Ba1–O29 | 2.828 | 2 | 0.182 | 1.53 | 1.30 |
| Ba3–O9 | 2.828 | 2 | 0.179 | 1.53 | 1.30 |
| Ba1–O29 | 2.829 | 2 | 0.181 | 1.53 | 1.30 |
| Ba3–O9 | 2.829 | 2 | 0.179 | 1.53 | 1.30 |
| Ba4–O2 | 2.829 | 2 | 0.180 | 1.53 | 1.30 |
| Ba5–O6 | 2.829 | 2 | 0.179 | 1.53 | 1.30 |
| Ba2–O26 | 2.830 | 4 | 0.179 | 1.53 | 1.30 |
| Ba5–O6 | 2.830 | 2 | 0.179 | 1.53 | 1.30 |
| Ba6–O19 | 2.830 | 2 | 0.179 | 1.53 | 1.30 |
| Ba4–O2 | 2.831 | 2 | 0.179 | 1.53 | 1.30 |
| Ba6–O19 | 2.831 | 2 | 0.179 | 1.53 | 1.30 |
| Mg2–Zn6 | 2.900 | 2 | 0.110 | 1.13 | 1.77 |
| Ba1–Zn2 | 3.146 | 1 | 0.110 | 1.70 | 1.45 |
| Ba3–Zn4 | 3.182 | 1 | 0.102 | 1.69 | 1.50 |
| Ba6–Zn6 | 3.196 | 1 | 0.100 | 1.69 | 1.50 |
| Ba5–Zn5 | 3.205 | 1 | 0.099 | 1.70 | 1.51 |
| Ba2–Zn3 | 3.216 | 1 | 0.097 | 1.70 | 1.51 |
| Cd5–Cd9 | 3.196 | 2 | 0.114 | 1.60 | 1.60 |
| Cd5–Cd9 | 3.197 | 2 | 0.114 | 1.60 | 1.60 |
| Cd3–Cd5 | 3.230 | 1 | 0.100 | 1.61 | 1.61 |
| Cd2–Cd4 | 3.261 | 1 | 0.096 | 1.63 | 1.63 |
| Cd1–Cd3 | 3.263 | 1 | 0.095 | 1.63 | 1.63 |
| Cd3–Cd7 | 3.269 | 2 | 0.102 | 1.63 | 1.63 |
| Cd3–Cd7 | 3.270 | 2 | 0.102 | 1.64 | 1.64 |
| Cd10–Cd8 | 3.281 | 4 | 0.098 | 1.64 | 1.64 |
| Cd10–Cd12 | 3.297 | 1 | 0.091 | 1.65 | 1.65 |
| Cd6–Cd8 | 3.299 | 1 | 0.091 | 1.65 | 1.65 |
| Cd7–Cd9 | 3.381 | 1 | 0.082 | 1.69 | 1.69 |
| Ba6–Cd6 | 3.528 | 4 | 0.073 | 1.80 | 1.73 |
| Ba2–Cd12 | 3.532 | 4 | 0.072 | 1.80 | 1.73 |
| Ba4–Cd2 | 3.533 | 2 | 0.074 | 1.80 | 1.73 |
| Ba4–Cd2 | 3.535 | 2 | 0.074 | 1.80 | 1.73 |
| Ba5–Cd4 | 3.540 | 2 | 0.072 | 1.81 | 1.73 |
| Ba5–Cd4 | 3.541 | 2 | 0.072 | 1.81 | 1.74 |
| Ba3–Cd1 | 3.567 | 2 | 0.069 | 1.82 | 1.75 |
| Ba3–Cd1 | 3.568 | 2 | 0.069 | 1.82 | 1.75 |
| Ba1–Ba1 | 3.486 | 1 | 0.073 | 1.74 | 1.74 |
| Ba2–Ba2 | 3.486 | 1 | 0.070 | 1.74 | 1.74 |
| Ba3–Ba3 | 3.486 | 1 | 0.071 | 1.74 | 1.74 |
| Ba4–Ba4 | 3.486 | 1 | 0.073 | 1.74 | 1.74 |
| Ba5–Ba5 | 3.486 | 1 | 0.070 | 1.74 | 1.74 |
| Ba6–Ba6 | 3.486 | 1 | 0.071 | 1.74 | 1.74 |
| Ba1–Mg6 | 3.455 | 2 | 0.064 | 1.93 | 1.52 |
| Ba1–Mg6 | 3.457 | 2 | 0.064 | 1.94 | 1.52 |

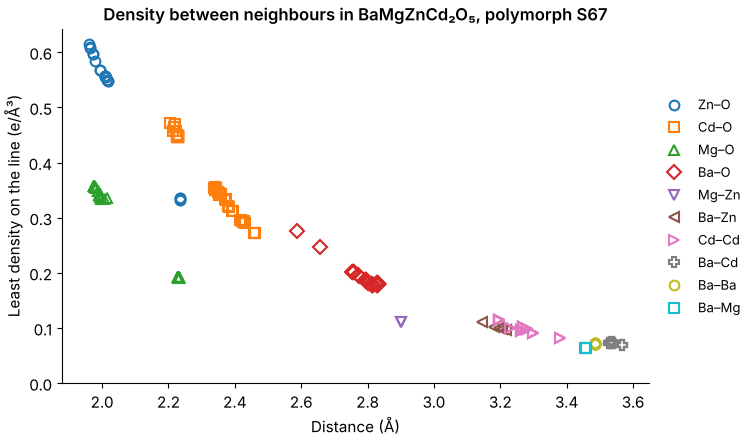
The least electron density on the straight line between each pair of neighbours, against their distance.

This is the density in e/Å³ along the densest contact of each pair of elements, against the share of the way from the first atom to the second.

| Share | Zn–O, 1.96 Å | Cd–O, 2.20 Å | Mg–O, 1.98 Å | Ba–O, 2.59 Å | Mg–Zn, 2.90 Å | Ba–Zn, 3.15 Å | Cd–Cd, 3.20 Å | Ba–Cd, 3.53 Å | Ba–Ba, 3.49 Å | Ba–Mg, 3.46 Å |
| --- | --- | --- | --- | --- | --- | --- | --- | --- | --- | --- |
| 0.15 | 43.5 | 24.9 | 18.6 | 30 | 5.5 | 13.8 | 13.2 | 7.9 | 8.44 | 8.8 |
| 0.20 | 20.5 | 16.1 | 7.89 | 8.86 | 1.46 | 3.66 | 4.94 | 2.44 | 2.57 | 2.62 |
| 0.25 | 8.56 | 8.81 | 3.21 | 3.26 | 0.426 | 1.8 | 1.71 | 1.27 | 1.34 | 1.36 |
| 0.30 | 3.62 | 4.25 | 1.34 | 1.81 | 0.173 | 1.04 | 0.652 | 0.655 | 0.708 | 0.717 |
| 0.35 | 1.68 | 2.03 | 0.627 | 1.15 | 0.117 | 0.577 | 0.3 | 0.318 | 0.349 | 0.355 |
| 0.40 | 0.926 | 1.04 | 0.392 | 0.716 | 0.11 | 0.311 | 0.173 | 0.158 | 0.17 | 0.177 |
| 0.45 | 0.66 | 0.621 | 0.363 | 0.449 | 0.116 | 0.177 | 0.126 | 0.0927 | 0.0938 | 0.0995 |
| 0.50 | 0.62 | 0.481 | 0.443 | 0.312 | 0.127 | 0.121 | 0.114 | 0.0743 | 0.0731 | 0.0712 |
| 0.55 | 0.719 | 0.494 | 0.612 | 0.276 | 0.148 | 0.111 | 0.126 | 0.0817 | 0.0939 | 0.0643 |
| 0.60 | 0.961 | 0.632 | 0.899 | 0.333 | 0.188 | 0.135 | 0.173 | 0.113 | 0.17 | 0.066 |
| 0.65 | 1.39 | 0.928 | 1.36 | 0.497 | 0.283 | 0.204 | 0.301 | 0.19 | 0.349 | 0.0722 |
| 0.70 | 2.07 | 1.46 | 2.09 | 0.84 | 0.523 | 0.377 | 0.654 | 0.393 | 0.708 | 0.0881 |
| 0.75 | 3.12 | 2.35 | 3.19 | 1.51 | 1.26 | 0.866 | 1.71 | 1.02 | 1.34 | 0.162 |
| 0.80 | 4.58 | 3.75 | 4.74 | 2.7 | 3.9 | 2.63 | 4.94 | 3.14 | 2.57 | 0.55 |
| 0.85 | 6.43 | 5.64 | 6.69 | 4.64 | 14 | 10 | 13.2 | 9.93 | 8.44 | 2.56 |

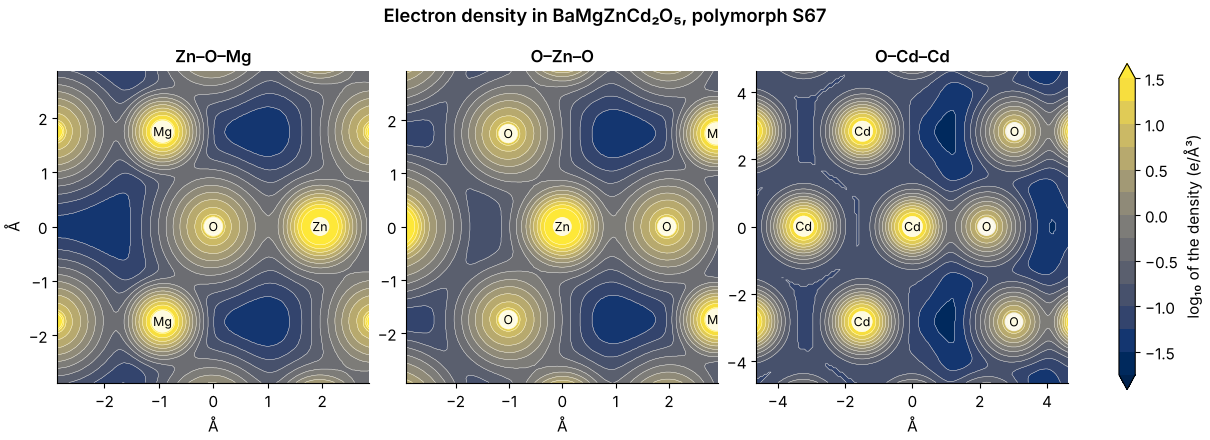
The density of all electrons in planes through Zn–O–Mg, O–Zn–O and O–Cd–Cd, with contours a quarter of a decade apart. Atoms within 0.35 Å of a plane are labelled.

The electron localisation function, ELF, is near 1 where electrons pair, 0.5 in a uniform gas, and near 0 between closed shells. It was found from the smooth valence orbitals on a grid of 24×28×320 points, so it is only qualitative near a nucleus, and means nothing inside the cores. These are its values along the same lines.

| Share | Zn–O | Cd–O | Mg–O | Ba–O | Mg–Zn | Ba–Zn | Cd–Cd | Ba–Cd | Ba–Ba | Ba–Mg |
| --- | --- | --- | --- | --- | --- | --- | --- | --- | --- | --- |
| 0.25 | 0.03 | 0.05 | 0.08 | 0.86 | 0.02 | 0.90 | 0.22 | 0.90 | 0.90 | 0.90 |
| 0.30 | 0.08 | 0.12 | 0.20 | 0.88 | 0.04 | 0.89 | 0.23 | 0.82 | 0.85 | 0.83 |
| 0.35 | 0.13 | 0.19 | 0.37 | 0.86 | 0.06 | 0.79 | 0.15 | 0.59 | 0.69 | 0.64 |
| 0.40 | 0.15 | 0.20 | 0.53 | 0.73 | 0.07 | 0.54 | 0.09 | 0.21 | 0.31 | 0.26 |
| 0.45 | 0.16 | 0.17 | 0.65 | 0.43 | 0.08 | 0.20 | 0.07 | 0.06 | 0.06 | 0.07 |
| 0.50 | 0.25 | 0.14 | 0.73 | 0.18 | 0.09 | 0.07 | 0.06 | 0.04 | 0.02 | 0.04 |
| 0.55 | 0.42 | 0.23 | 0.79 | 0.11 | 0.10 | 0.06 | 0.07 | 0.05 | 0.06 | 0.04 |
| 0.60 | 0.65 | 0.47 | 0.83 | 0.24 | 0.10 | 0.09 | 0.09 | 0.09 | 0.31 | 0.05 |
| 0.65 | 0.80 | 0.71 | 0.85 | 0.51 | 0.11 | 0.13 | 0.15 | 0.13 | 0.69 | 0.06 |
| 0.70 | 0.83 | 0.80 | 0.86 | 0.72 | 0.15 | 0.18 | 0.23 | 0.21 | 0.85 | 0.05 |
| 0.75 | 0.80 | 0.81 | 0.83 | 0.81 | 0.15 | 0.20 | 0.22 | 0.26 | 0.90 | 0.03 |

| Pair | Mean ELF where the density is least |
| --- | --- |
| Zn–O | 0.18 |
| Cd–O | 0.14 |
| Mg–O | 0.54 |
| Ba–O | 0.09 |
| Mg–Zn | 0.07 |
| Ba–Zn | 0.05 |
| Cd–Cd | 0.06 |
| Ba–Cd | 0.04 |
| Ba–Ba | 0.02 |
| Ba–Mg | 0.04 |

Only the outer shell of Mg counts in this ELF, which raises it beside that element even where a bond is ionic. A high value there doesn't show covalent bonding.

Its maxima above 0.6 that lie over 0.45 Å from every nucleus mark bonding pairs, lone pairs, or the closed outer shell of an anion or a cation. One this close to a heavy atom can lie inside its core. In a void with almost no density the function is unreliable. Those over 0.5 Å beyond the nearest atom's covalent radius aren't listed. This is the highest beside each site.

| Nearest site | ELF | Fractional position | Distance (Å) | Next nearest | Its distance (Å) |
| --- | --- | --- | --- | --- | --- |
| Ba1 | 0.92 | 0.083 0.500 0.078 | 0.83 | O2 | 2.33 |
| Ba4 | 0.91 | 0.583 0.000 0.116 | 0.81 | O29 | 2.43 |
| Ba2 | 0.91 | 0.292 0.857 0.906 | 0.82 | O26 | 2.43 |
| Ba5 | 0.91 | 0.792 0.143 0.256 | 0.79 | O6 | 2.43 |
| Ba3 | 0.91 | 0.792 0.643 0.431 | 0.84 | O9 | 2.43 |
| Ba6 | 0.91 | 0.792 0.643 0.753 | 0.87 | O22 | 2.43 |
| O20 | 0.87 | 0.958 0.500 0.319 | 0.62 | Mg1 | 1.37 |
| O27 | 0.87 | 0.125 0.000 0.019 | 0.63 | Mg6 | 1.38 |
| O28 | 0.87 | 0.458 0.500 0.969 | 0.62 | Mg5 | 1.35 |
| O16 | 0.86 | 0.292 0.500 0.600 | 0.66 | Mg3 | 1.35 |
| O8 | 0.86 | 0.292 0.500 0.391 | 0.60 | Zn1 | 2.27 |
| O18 | 0.86 | 0.625 0.500 0.641 | 0.61 | Mg3 | 1.39 |
| O17 | 0.86 | 0.625 0.000 0.688 | 0.63 | Mg4 | 1.37 |
| O25 | 0.86 | 0.292 0.893 0.300 | 0.61 | Mg1 | 1.77 |
| O5 | 0.86 | 0.125 0.000 0.631 | 0.62 | Mg2 | 1.37 |
| O10 | 0.86 | 0.792 0.607 0.038 | 0.61 | Mg6 | 1.76 |
| O15 | 0.86 | 0.792 0.143 0.956 | 0.65 | Mg5 | 1.59 |
| O30 | 0.86 | 0.292 0.607 0.706 | 0.58 | Mg4 | 1.77 |
| O22 | 0.86 | 0.292 0.500 0.772 | 0.60 | Cd6 | 2.29 |
| O23 | 0.86 | 0.250 0.000 0.234 | 0.56 | Ba5 | 2.28 |
| O9 | 0.85 | 0.292 0.857 0.422 | 0.64 | Zn1 | 2.17 |
| O21 | 0.85 | 0.375 0.000 0.153 | 0.59 | Ba4 | 2.18 |
| O12 | 0.85 | 0.208 0.500 0.453 | 0.59 | Ba3 | 2.24 |
| O13 | 0.85 | 0.875 0.000 0.884 | 0.58 | Ba2 | 2.22 |
| O2 | 0.85 | 0.375 0.393 0.116 | 0.61 | Ba4 | 2.30 |
| O6 | 0.85 | 0.292 0.357 0.269 | 0.64 | Mg1 | 2.01 |
| O26 | 0.85 | 0.792 0.357 0.919 | 0.64 | Mg5 | 2.06 |
| O19 | 0.85 | 0.292 0.857 0.741 | 0.64 | Mg4 | 2.14 |
| O29 | 0.85 | 0.792 0.000 0.059 | 0.64 | Mg6 | 1.38 |
| O14 | 0.84 | 0.375 0.500 0.534 | 0.56 | Cd9 | 1.89 |
| O7 | 0.84 | 0.667 0.000 0.372 | 0.60 | Zn1 | 1.42 |
| O3 | 0.84 | 0.708 0.000 0.547 | 0.57 | Cd3 | 1.87 |
| O11 | 0.84 | 0.667 0.000 0.819 | 0.58 | Cd8 | 1.88 |
| O24 | 0.84 | 0.208 0.464 0.838 | 0.57 | Cd10 | 1.93 |
| O4 | 0.84 | 0.625 0.500 0.194 | 0.58 | Cd4 | 2.00 |
| O1 | 0.84 | 0.917 0.000 0.500 | 0.60 | Cd3 | 1.83 |

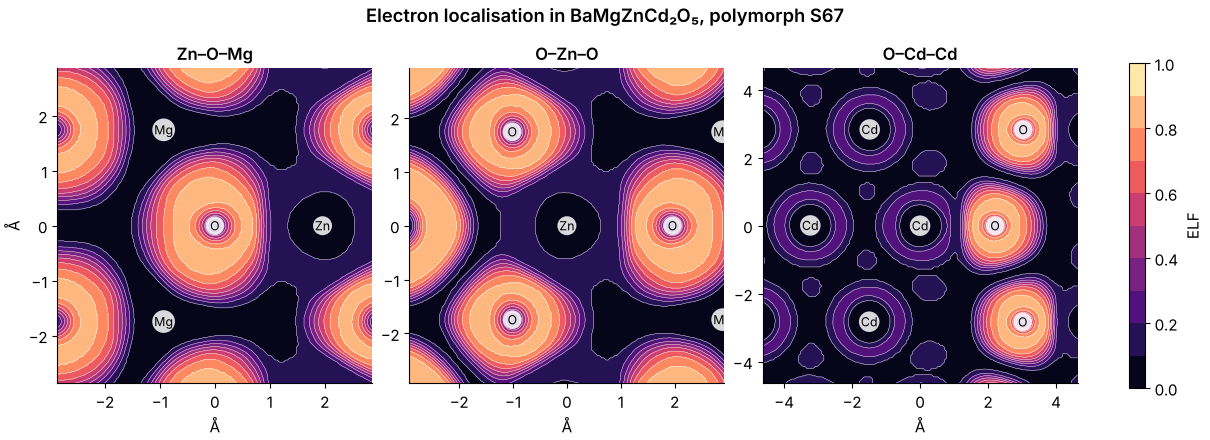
The electron localisation function of the valence electrons in planes through Zn–O–Mg, O–Zn–O and O–Cd–Cd. Atoms within 0.35 Å of a plane are labelled, and values inside their cores mean nothing. Any specks or ragged edges where the density is low are numerical noise.

VASP averages an electron's electrostatic energy in the smooth density over a small sphere round each nucleus. Between atoms of one element, a lower energy tends to bind the core electrons more tightly. It isn't a core level, which also feels exchange and correlation, and the true shape of the atom's own shells inside its sphere. So calculated core levels can split by more or less. These are VASP's values in eV, with the atoms in order of atomic number.

```
 average (electrostatic) potential at core
       1-118.6443       2-117.3466       3-118.6749       4-118.7229       5-117.8951
       6-117.2861       7-118.4525       8-117.9696       9-117.4904      10-117.9586
      11-118.5160      12-118.0869      13-118.0733      14-118.4206      15-117.8857
      16-118.1919      17-117.7449      18-117.9324      19-117.1818      20-118.0979
      21-118.1340      22-118.0430      23-118.1085      24-118.5311      25-117.8901
      26-117.2643      27-118.0972      28-118.1371      29-116.8001      30-117.8042
      31 -37.3700      32 -37.4024      33 -37.4845      34 -37.2912      35 -37.3752
      36 -37.3403      37 -67.0821      38 -67.3055      39 -67.2688      40 -67.2005
      41 -67.2588      42 -67.1306      43 -71.2182      44 -71.3193      45 -71.1789
      46 -71.3319      47 -71.1605      48 -71.0877      49 -70.8257      50 -70.8719
      51 -70.8517      52 -70.8555      53 -70.7067      54 -71.1223      55 -86.0670
      56 -86.1937      57 -86.1674      58 -86.2274      59 -86.1585      60 -86.1012
```

| Site | Energy at the core (eV) | Below the element's mean (eV) | Madelung potential of the Bader charges (V) | Of the nominal charges (V) |
| --- | --- | --- | --- | --- |
| Ba1 | -86.067 | -0.09 | -12.42 | -18.79 |
| Ba2 | -86.194 | +0.04 | -12.65 | -17.78 |
| Ba3 | -86.167 | +0.01 | -12.85 | -17.59 |
| Ba4 | -86.227 | +0.07 | -12.61 | -17.95 |
| Ba5 | -86.159 | +0.01 | -12.86 | -17.86 |
| Ba6 | -86.101 | -0.05 | -12.79 | -17.88 |
| Mg1 | -37.370 | -0.01 | -19.59 | -25.60 |
| Mg2 | -37.402 | +0.03 | -19.36 | -24.85 |
| Mg3 | -37.484 | +0.11 | -19.29 | -24.81 |
| Mg4 | -37.291 | -0.09 | -19.55 | -25.67 |
| Mg5 | -37.375 | 0.00 | -19.38 | -25.52 |
| Mg6 | -37.340 | -0.04 | -19.20 | -25.39 |
| Zn1 | -67.082 | -0.13 | -16.37 | -25.21 |
| Zn2 | -67.305 | +0.10 | -15.50 | -24.16 |
| Zn3 | -67.269 | +0.06 | -15.54 | -24.17 |
| Zn4 | -67.201 | -0.01 | -16.07 | -24.28 |
| Zn5 | -67.259 | +0.05 | -15.82 | -24.39 |
| Zn6 | -67.131 | -0.08 | -15.62 | -24.79 |
| Cd1 | -71.218 | +0.17 | -12.99 | -20.85 |
| Cd2 | -71.319 | +0.28 | -12.95 | -20.40 |
| Cd3 | -71.179 | +0.13 | -13.78 | -20.51 |
| Cd4 | -71.332 | +0.29 | -13.22 | -20.48 |
| Cd5 | -71.160 | +0.12 | -13.16 | -20.53 |
| Cd6 | -71.088 | +0.04 | -13.28 | -20.91 |
| Cd7 | -70.826 | -0.22 | -13.92 | -21.01 |
| Cd8 | -70.872 | -0.17 | -14.19 | -20.94 |
| Cd9 | -70.852 | -0.19 | -14.09 | -20.95 |
| Cd10 | -70.856 | -0.19 | -14.22 | -20.97 |
| Cd11 | -70.707 | -0.34 | -14.38 | -21.08 |
| Cd12 | -71.122 | +0.08 | -13.23 | -20.89 |
| O1 | -118.644 | +0.66 | +12.92 | +22.64 |
| O2 | -117.347 | -0.63 | +13.63 | +18.88 |
| O3 | -118.675 | +0.70 | +13.02 | +22.84 |
| O4 | -118.723 | +0.74 | +12.59 | +22.97 |
| O5 | -117.895 | -0.08 | +18.36 | +22.48 |
| O6 | -117.286 | -0.69 | +14.97 | +19.76 |
| O7 | -118.453 | +0.47 | +14.12 | +22.83 |
| O8 | -117.970 | -0.01 | +14.03 | +21.58 |
| O9 | -117.490 | -0.49 | +13.83 | +20.14 |
| O10 | -117.959 | -0.02 | +16.10 | +21.44 |
| O11 | -118.516 | +0.54 | +12.46 | +22.44 |
| O12 | -118.087 | +0.11 | +13.06 | +21.33 |
| O13 | -118.073 | +0.09 | +12.93 | +21.47 |
| O14 | -118.421 | +0.44 | +12.57 | +22.10 |
| O15 | -117.886 | -0.09 | +15.95 | +21.31 |
| O16 | -118.192 | +0.21 | +14.30 | +22.20 |
| O17 | -117.745 | -0.23 | +18.34 | +22.33 |
| O18 | -117.932 | -0.05 | +18.74 | +22.80 |
| O19 | -117.182 | -0.80 | +15.02 | +19.70 |
| O20 | -118.098 | +0.12 | +16.95 | +22.86 |
| O21 | -118.134 | +0.15 | +12.85 | +21.67 |
| O22 | -118.043 | +0.06 | +12.87 | +21.46 |
| O23 | -118.109 | +0.13 | +12.76 | +21.54 |
| O24 | -118.531 | +0.55 | +12.49 | +22.46 |
| O25 | -117.890 | -0.09 | +15.72 | +21.24 |
| O26 | -117.264 | -0.72 | +15.21 | +19.83 |
| O27 | -118.097 | +0.12 | +17.18 | +22.92 |
| O28 | -118.137 | +0.16 | +17.23 | +23.04 |
| O29 | -116.800 | -1.18 | +15.63 | +18.27 |
| O30 | -117.804 | -0.18 | +15.84 | +21.08 |

The Madelung potentials are Ewald sums over point charges at the other nuclei. A higher one binds electrons more tightly, but it leaves out the atom's own charge and the shapes of its neighbours, so it need not follow small shifts. Their energy, E = ½ Σ qV, is -10.29 eV per atom with the Bader charges and -21.73 with the nominal ones.

## Thermal expansion and heat capacity of polymorph S67

The phonons here are calculated in the learned interatomic potential that was used for the structure search.

A harmonic crystal doesn't expand. A real one does because its frequencies change with strain, so that straining it can lower the phonons' free energy at the cost of some elastic energy. Two routes are taken. The first expands to first order about the static structure, which gives every direction. The second finds the least of the free energy over several volumes, which also gives the bulk modulus against temperature, but it keeps the static shape of the cell at each volume. Neither includes the change of frequency that the phonons' own amplitudes bring.

### Polymorph S67

The structure (Pm, 60 atoms) was taken from DFT and relaxed again in the learned potential, since phonons need a structure at rest in the forces that are used. Its volume went from 13.587 to 13.501 Å³ per atom, a change of −0.6%, and the furthest that an atom moved within the cell was 0.050 Å. The conventional cell is then a = 3.469, b = 4.454 and c = 52.436 Å, with α = 90.0°, β = 90.0° and γ = 90.0°.

The force constants come from moving each of the 60 atoms of the primitive cell by ±0.02 Å along three axes, in a supercell of 3420 atoms whose shortest repeat is 30.5 Å. On a mesh of 18×14×2 wave vectors, which avoids Γ, the frequencies reach 20.15 THz and average 8.21 THz. The lowest is 0.24 THz, so none on this mesh is imaginary.

The softest interpolated modes were calculated again in supercells that hold their wave vectors, which are given in the conventional cell's reciprocal axes.

| q | Atoms in the supercell | Lowest mode as interpolated (THz) | Calculated directly (THz) |
| --- | --- | --- | --- |
| (0, 0, 1/3) | 180 | 0.56i | 0.66i |
| (0, 0, 1/2) | 120 | 0.56i | 0.65i |

The mesh's modes are spread as follows, per atom of the crystal. Each mode is divided among the elements by their shares of its kinetic energy.

| Frequency (THz) | All | O | Mg | Zn | Cd | Ba |
| --- | --- | --- | --- | --- | --- | --- |
| 0.00 to 0.67 | 0.0017 | 0.0002 | 0.0001 | 0.0002 | 0.0008 | 0.0004 |
| 0.67 to 1.34 | 0.0147 | 0.0017 | 0.0005 | 0.0017 | 0.0067 | 0.0041 |
| 1.34 to 2.01 | 0.0638 | 0.0046 | 0.0014 | 0.0056 | 0.0232 | 0.0290 |
| 2.01 to 2.69 | 0.1888 | 0.0080 | 0.0026 | 0.0155 | 0.0668 | 0.0959 |
| 2.69 to 3.36 | 0.2620 | 0.0136 | 0.0039 | 0.0302 | 0.1456 | 0.0688 |
| 3.36 to 4.03 | 0.2425 | 0.0168 | 0.0066 | 0.0520 | 0.1212 | 0.0460 |
| 4.03 to 4.70 | 0.1765 | 0.0227 | 0.0102 | 0.0498 | 0.0630 | 0.0308 |
| 4.70 to 5.37 | 0.1406 | 0.0291 | 0.0089 | 0.0313 | 0.0605 | 0.0109 |
| 5.37 to 6.04 | 0.1232 | 0.0355 | 0.0092 | 0.0214 | 0.0523 | 0.0048 |
| 6.04 to 6.72 | 0.1560 | 0.0756 | 0.0257 | 0.0259 | 0.0262 | 0.0026 |
| 6.72 to 7.39 | 0.1530 | 0.1092 | 0.0216 | 0.0143 | 0.0062 | 0.0018 |
| 7.39 to 8.06 | 0.1498 | 0.1110 | 0.0227 | 0.0106 | 0.0042 | 0.0013 |
| 8.06 to 8.73 | 0.1265 | 0.0937 | 0.0204 | 0.0081 | 0.0034 | 0.0009 |
| 8.73 to 9.40 | 0.1288 | 0.0963 | 0.0220 | 0.0059 | 0.0038 | 0.0007 |
| 9.40 to 10.07 | 0.1060 | 0.0772 | 0.0208 | 0.0049 | 0.0026 | 0.0005 |
| 10.07 to 10.75 | 0.0853 | 0.0687 | 0.0127 | 0.0021 | 0.0015 | 0.0002 |
| 10.75 to 11.42 | 0.0748 | 0.0594 | 0.0121 | 0.0020 | 0.0012 | 0.0002 |
| 11.42 to 12.09 | 0.0767 | 0.0600 | 0.0131 | 0.0026 | 0.0007 | 0.0002 |
| 12.09 to 12.76 | 0.0644 | 0.0493 | 0.0116 | 0.0027 | 0.0007 | 0.0002 |
| 12.76 to 13.43 | 0.0725 | 0.0574 | 0.0112 | 0.0026 | 0.0012 | 0.0001 |
| 13.43 to 14.10 | 0.0909 | 0.0769 | 0.0094 | 0.0018 | 0.0026 | 0.0001 |
| 14.10 to 14.78 | 0.0670 | 0.0581 | 0.0057 | 0.0016 | 0.0016 | 0.0001 |
| 14.78 to 15.45 | 0.1002 | 0.0921 | 0.0041 | 0.0018 | 0.0020 | 0.0001 |
| 15.45 to 16.12 | 0.0834 | 0.0745 | 0.0064 | 0.0015 | 0.0008 | 0.0001 |
| 16.12 to 16.79 | 0.1193 | 0.1040 | 0.0133 | 0.0012 | 0.0006 | 0.0001 |
| 16.79 to 17.46 | 0.0759 | 0.0634 | 0.0107 | 0.0012 | 0.0004 | 0.0001 |
| 17.46 to 18.13 | 0.0303 | 0.0230 | 0.0063 | 0.0008 | 0.0001 | 0.0001 |
| 18.13 to 18.81 | 0.0180 | 0.0128 | 0.0046 | 0.0004 | 0.0001 | 0.0000 |
| 18.81 to 19.48 | 0.0056 | 0.0038 | 0.0016 | 0.0001 | 0.0000 | 0.0000 |
| 19.48 to 20.15 | 0.0020 | 0.0013 | 0.0006 | 0.0000 | 0.0000 | 0.0000 |

#### Heat capacity and entropy

With x = hν/kT, a mode adds k·x²eˣ/(eˣ − 1)² to the heat capacity, k[x/(eˣ − 1) − ln(1 − e⁻ˣ)] to the entropy, and hν/2 + kT ln(1 − e⁻ˣ) to the free energy. These are averaged over the mesh, and given per atom. The mean square frequency is 89.83 THz², which corresponds to a Debye temperature of (h/k)·√(5⟨ν²⟩/3) = 587 K.

| T (K) | Free energy (meV) | Energy (meV) | Entropy (k) | Cv (k) | Cv (J/(g K)) |
| --- | --- | --- | --- | --- | --- |
| 0 | 50.90 | 50.90 | 0.0000 | 0.0000 | 0.0000 |
| 30 | 50.86 | 51.04 | 0.0680 | 0.2002 | 0.0313 |
| 40 | 50.77 | 51.28 | 0.1485 | 0.3701 | 0.0579 |
| 50 | 50.60 | 51.68 | 0.2498 | 0.5440 | 0.0851 |
| 75 | 49.75 | 53.29 | 0.5483 | 0.9452 | 0.1478 |
| 100 | 48.22 | 55.70 | 0.8681 | 1.2849 | 0.2009 |
| 125 | 46.01 | 58.79 | 1.1863 | 1.5685 | 0.2452 |
| 150 | 43.12 | 62.43 | 1.4937 | 1.8028 | 0.2818 |
| 200 | 35.43 | 71.00 | 2.0633 | 2.1504 | 0.3362 |
| 250 | 25.43 | 80.79 | 2.5696 | 2.3802 | 0.3721 |
| 300 | 13.37 | 91.40 | 3.0181 | 2.5339 | 0.3961 |
| 350 | −0.51 | 102.56 | 3.4171 | 2.6395 | 0.4127 |
| 400 | −16.01 | 114.10 | 3.7747 | 2.7142 | 0.4243 |
| 450 | −32.98 | 125.92 | 4.0977 | 2.7686 | 0.4328 |
| 500 | −51.28 | 137.94 | 4.3916 | 2.8091 | 0.4392 |
| 600 | −91.42 | 162.40 | 4.9091 | 2.8642 | 0.4478 |
| 700 | −135.68 | 187.24 | 5.3534 | 2.8988 | 0.4532 |
| 800 | −183.52 | 212.33 | 5.7420 | 2.9217 | 0.4568 |
| 900 | −234.52 | 237.58 | 6.0871 | 2.9378 | 0.4593 |
| 1000 | −288.33 | 262.95 | 6.3973 | 2.9493 | 0.4611 |

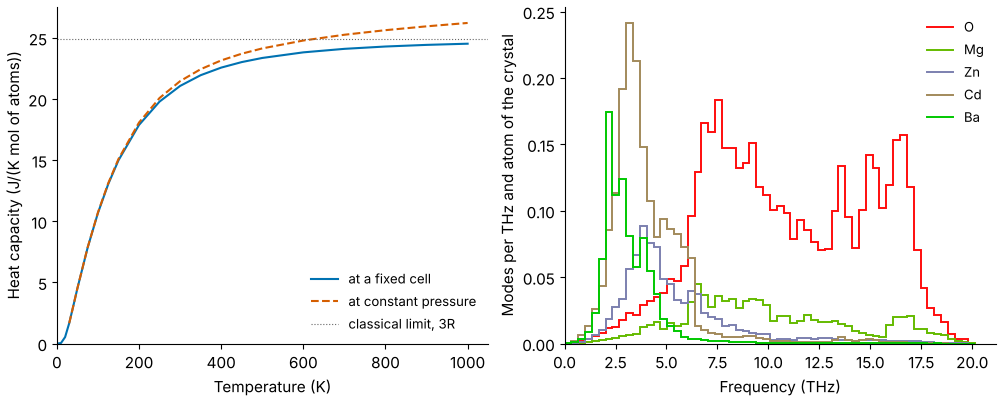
The lattice's heat capacity in S67 (left), and the density of the phonons from which it comes, divided among the elements by their shares of each mode's kinetic energy (right).

#### Stiffness

The cell was strained by ±0.6% in each of the six Voigt directions, with shears as engineering strains, and its atoms were relaxed each time. x, y and z are the Cartesian axes in which the conventional cell's unit vectors are a = (1.000, 0.000, 0.000), b = (0.000, 1.000, 0.000), c = (0.000, 0.000, 1.000). Stresses are in GPa, and positive in tension.

| Strain | xx | yy | zz | yz | xz | xy | Energy (meV/atom) | Largest shift (Å) |
| --- | --- | --- | --- | --- | --- | --- | --- | --- |
| +xx | 1.064 | 0.531 | 0.516 | 0.000 | 0.000 | 0.000 | 0.271 | 0.010 |
| −xx | −1.099 | −0.539 | −0.542 | 0.000 | 0.000 | 0.000 | 0.277 | 0.010 |
| +yy | 0.524 | 1.244 | 0.590 | 0.000 | 0.000 | 0.000 | 0.319 | 0.005 |
| −yy | −0.546 | −1.329 | −0.609 | 0.000 | 0.000 | 0.000 | 0.333 | 0.005 |
| +zz | 0.512 | 0.596 | 1.237 | 0.000 | 0.000 | 0.000 | 0.316 | 0.007 |
| −zz | −0.547 | −0.603 | −1.293 | 0.000 | 0.000 | 0.000 | 0.325 | 0.006 |
| +yz | 0.000 | −0.036 | 0.006 | 0.403 | 0.000 | 0.000 | 0.100 | 0.028 |
| −yz | 0.000 | −0.036 | 0.006 | −0.403 | 0.000 | 0.000 | 0.100 | 0.028 |
| +xz | 0.002 | 0.000 | −0.001 | 0.000 | 0.197 | 0.000 | 0.050 | 0.024 |
| −xz | 0.002 | 0.000 | 0.000 | 0.000 | −0.197 | 0.000 | 0.050 | 0.024 |
| +xy | 0.000 | −0.004 | −0.002 | 0.000 | 0.000 | 0.403 | 0.103 | 0.000 |
| −xy | 0.000 | −0.004 | −0.002 | 0.000 | 0.000 | −0.403 | 0.103 | 0.000 |

Each column of the stiffness is the difference between two such stresses over 0.012. So C₁₁ = (1.064 − (−1.099))/0.012 = 180.3 GPa. Making the matrix symmetric and giving it the relaxed structure's symmetry changes no entry by more than 0.1 GPa.

| C (GPa) | xx | yy | zz | yz | xz | xy |
| --- | --- | --- | --- | --- | --- | --- |
| xx | 180.3 | 89.2 | 88.2 | 0.0 | 0.0 | 0.0 |
| yy | 89.2 | 214.4 | 100.0 | 0.0 | 0.0 | 0.0 |
| zz | 88.2 | 100.0 | 210.9 | 0.0 | 0.0 | 0.0 |
| yz | 0.0 | 0.0 | 0.0 | 67.2 | 0.0 | 0.0 |
| xz | 0.0 | 0.0 | 0.0 | 0.0 | 32.8 | 0.0 |
| xy | 0.0 | 0.0 | 0.0 | 0.0 | 0.0 | 67.2 |

Its least eigenvalue is 32.8 GPa, so it resists every strain. Its inverse is the compliance S, and one over the sum of S's upper left nine entries is the static bulk modulus under even pressure, 127.6 GPa.

#### Grüneisen parameters

The force constants were calculated again in each of the twelve strained cells. A mode with eigenvector e and angular frequency ω then has γᵢ = −⟨e|∂D/∂εᵢ|e⟩/(2ω²) = −∂ln ω/∂εᵢ, where D is the dynamical matrix, and its volume parameter is the mean of γ along x, y and z. The optical modes at Γ are these. Each tensor is given the relaxed structure's symmetry, since a supercell can have less. Modes within 0.005 THz share their mean. No separate long-range electric term is added to the phonons, so the splitting of longitudinal from transverse optical modes is missing at Γ and rough near it.

| Mode | THz | Mostly | γ xx | γ yy | γ zz | γ volume |
| --- | --- | --- | --- | --- | --- | --- |
| 5 | 0.37 | Cd 43% | −5.06 | −1.50 | −2.57 | −3.04 |
| 6 | 0.49 | Cd 53% | 1.96 | 0.30 | 1.69 | 1.32 |
| 7 | 0.60 | Cd 45% | 0.39 | 5.52 | −1.35 | 1.52 |
| 8 | 0.63 | Cd 44% | −2.53 | 26.20 | −4.11 | 6.52 |
| 9 | 0.78 | Ba 31% | −1.48 | −0.43 | −0.35 | −0.75 |
| 10 | 0.99 | Cd 31% | 2.91 | 0.46 | 2.70 | 2.02 |
| 11 | 1.05 | Cd 42% | 1.97 | 0.19 | 3.79 | 1.98 |
| 12 | 1.10 | Cd 46% | 1.73 | −0.05 | 3.38 | 1.69 |
| 13 | 1.12 | Zn 32% | −2.17 | 36.50 | −6.72 | 9.20 |
| 14 | 1.19 | Cd 32% | −0.01 | −0.36 | 0.55 | 0.06 |
| 15 | 1.24 | Ba 36% | −0.67 | 17.54 | −3.01 | 4.62 |
| 16 | 1.43 | Ba 47% | 2.11 | 0.35 | 2.54 | 1.67 |
| 17 | 1.46 | Zn 37% | −6.01 | 100.27 | −16.21 | 26.02 |
| 18 | 1.60 | Ba 48% | 0.53 | 7.71 | −1.80 | 2.15 |
| 19 | 1.61 | Ba 37% | 0.97 | −0.27 | 1.48 | 0.73 |
| 20 | 1.79 | Cd 59% | 2.84 | 0.95 | 2.66 | 2.15 |
| 21 | 1.96 | Zn 31% | −2.76 | 37.32 | −6.37 | 9.40 |
| 22 | 1.98 | Ba 34% | 1.76 | 0.21 | 2.11 | 1.36 |
| 23 | 2.06 | Ba 38% | 1.60 | 0.37 | 1.77 | 1.25 |
| 24 | 2.09 | Ba 34% | 0.72 | 9.71 | 0.32 | 3.58 |
| 25 | 2.09 | Cd 35% | 0.72 | 9.71 | 0.32 | 3.58 |
| 26 | 2.11 | Cd 38% | 1.88 | −0.06 | 3.52 | 1.78 |
| 27 | 2.26 | Ba 47% | 3.09 | 0.86 | 2.30 | 2.08 |
| 28 | 2.30 | Cd 33% | 2.39 | 0.89 | 2.08 | 1.79 |
| 29 | 2.33 | O 36% | 0.18 | 14.36 | −2.28 | 4.08 |
| 30 | 2.39 | O 31% | −1.66 | 28.43 | −4.22 | 7.51 |
| 31 | 2.48 | Ba 41% | 3.53 | 1.67 | 2.88 | 2.69 |
| 32 | 2.49 | Ba 49% | 1.98 | 6.39 | −0.76 | 2.54 |
| 33 | 2.54 | Zn 54% | 1.62 | 0.16 | 0.95 | 0.91 |
| 34 | 2.58 | Ba 52% | 1.93 | 12.96 | −1.50 | 4.46 |
| 35 | 2.74 | Cd 53% | 0.59 | −0.66 | 1.64 | 0.52 |
| 36 | 2.76 | Cd 67% | 1.65 | 1.33 | 1.98 | 1.65 |
| 37 | 2.77 | Cd 47% | 0.83 | −0.37 | 1.84 | 0.77 |
| 38 | 2.86 | Zn 44% | 2.35 | 1.33 | 2.00 | 1.89 |
| 39 | 2.87 | Ba 68% | 1.69 | 4.28 | 0.37 | 2.11 |
| 40 | 2.89 | Ba 55% | 1.94 | −0.05 | 2.84 | 1.58 |
| 41 | 2.90 | Cd 81% | 1.35 | 0.17 | 1.81 | 1.11 |
| 42 | 2.92 | Cd 72% | 0.85 | 0.85 | 0.97 | 0.89 |
| 43 | 3.01 | Cd 89% | 0.10 | −0.66 | 1.62 | 0.35 |
| 44 | 3.05 | Cd 87% | 0.19 | 0.16 | 1.24 | 0.53 |
| 45 | 3.07 | O 40% | −0.23 | 15.26 | −2.53 | 4.17 |
| 46 | 3.09 | Cd 92% | 0.11 | −0.23 | 1.60 | 0.49 |
| 47 | 3.12 | Cd 46% | 1.95 | 0.12 | 3.85 | 1.97 |
| 48 | 3.14 | Cd 60% | 1.10 | 3.10 | −0.22 | 1.33 |
| 49 | 3.29 | Zn 46% | −0.27 | 15.76 | −1.58 | 4.64 |
| 50 | 3.46 | Cd 88% | 1.70 | −0.19 | 0.60 | 0.70 |
| 51 | 3.53 | O 72% | 2.35 | 4.40 | −1.72 | 1.68 |
| 52 | 3.57 | Cd 59% | 0.28 | 6.11 | −1.06 | 1.78 |
| 53 | 3.59 | Cd 61% | 1.70 | 0.01 | 1.66 | 1.13 |
| 54 | 3.68 | Cd 63% | 1.34 | 1.97 | 0.43 | 1.25 |
| 55 | 3.72 | Cd 53% | 1.86 | 0.03 | 2.46 | 1.45 |
| 56 | 3.79 | O 81% | 3.06 | 4.29 | −3.17 | 1.39 |
| 57 | 3.81 | Cd 62% | 1.70 | 0.01 | 2.34 | 1.35 |
| 58 | 3.92 | Cd 71% | 1.13 | −0.02 | 1.25 | 0.79 |
| 59 | 3.95 | Zn 74% | −0.24 | 11.76 | −0.02 | 3.83 |
| 60 | 3.99 | O 86% | 2.39 | 3.55 | −2.35 | 1.20 |
| 61 | 4.02 | O 85% | 2.49 | 3.65 | −2.19 | 1.32 |
| 62 | 4.02 | O 86% | 2.49 | 3.65 | −2.19 | 1.32 |
| 63 | 4.15 | Ba 47% | 1.94 | 0.35 | 3.09 | 1.79 |
| 64 | 4.27 | Cd 81% | 0.45 | 2.45 | −0.14 | 0.92 |
| 65 | 4.28 | O 89% | 0.75 | 4.26 | −0.19 | 1.60 |
| 66 | 4.33 | Cd 66% | 2.01 | 0.09 | 2.17 | 1.42 |
| 67 | 4.35 | Cd 56% | −0.58 | 8.22 | −0.99 | 2.21 |
| 68 | 4.42 | Cd 52% | 1.99 | 0.25 | 2.67 | 1.64 |
| 69 | 4.49 | Cd 53% | 1.95 | 0.23 | 2.80 | 1.66 |
| 70 | 4.68 | Cd 35% | −0.35 | 10.32 | −1.18 | 2.93 |
| 71 | 4.73 | O 59% | 0.66 | 8.42 | −1.05 | 2.68 |
| 72 | 4.75 | O 68% | 0.43 | 10.20 | −1.34 | 3.10 |
| 73 | 4.77 | Cd 48% | 1.61 | 0.35 | 2.34 | 1.44 |
| 74 | 4.81 | Cd 61% | 0.43 | 2.81 | 0.00 | 1.08 |
| 75 | 4.83 | Cd 55% | 1.65 | 0.16 | 2.48 | 1.43 |
| 76 | 4.90 | Cd 87% | 1.03 | 0.88 | 1.21 | 1.04 |
| 77 | 4.91 | Cd 84% | 1.03 | 0.88 | 1.21 | 1.04 |
| 78 | 4.93 | Zn 60% | 0.60 | 9.24 | −0.17 | 3.22 |
| 79 | 4.98 | Cd 82% | 0.11 | 3.53 | −0.06 | 1.19 |
| 80 | 5.05 | Cd 48% | 1.59 | 0.30 | 3.19 | 1.69 |
| 81 | 5.06 | Zn 84% | −0.34 | 0.94 | −0.10 | 0.17 |
| 82 | 5.27 | Cd 39% | 1.68 | 0.16 | 2.31 | 1.38 |
| 83 | 5.85 | O 74% | 0.72 | 3.83 | −0.68 | 1.29 |
| 84 | 5.88 | O 95% | 6.18 | 0.08 | 6.66 | 4.31 |
| 85 | 6.12 | Zn 73% | 1.06 | 0.45 | 1.42 | 0.98 |
| 86 | 6.14 | O 91% | 2.06 | 4.57 | 0.36 | 2.33 |
| 87 | 6.38 | O 88% | 4.83 | −1.69 | 6.18 | 3.11 |
| 88 | 6.40 | Zn 74% | 1.09 | 0.75 | 1.00 | 0.95 |
| 89 | 6.45 | Mg 53% | 1.23 | 7.78 | 0.08 | 3.03 |
| 90 | 6.48 | O 92% | 4.28 | −1.22 | 5.03 | 2.70 |
| 91 | 6.61 | O 88% | 4.82 | −1.95 | 6.37 | 3.08 |
| 92 | 6.65 | Mg 62% | 1.00 | 7.61 | 0.23 | 2.95 |
| 93 | 6.68 | Mg 51% | 2.18 | 3.43 | 2.38 | 2.66 |
| 94 | 6.68 | O 86% | 2.18 | 3.43 | 2.38 | 2.66 |
| 95 | 6.72 | Zn 77% | 1.94 | 0.33 | 2.11 | 1.46 |
| 96 | 6.73 | O 86% | 2.00 | −1.67 | 4.41 | 1.58 |
| 97 | 6.77 | O 97% | 3.54 | 0.09 | 4.24 | 2.62 |
| 98 | 6.78 | Mg 72% | 0.49 | 8.83 | −0.02 | 3.10 |
| 99 | 6.91 | O 96% | 1.79 | 4.75 | −0.59 | 1.98 |
| 100 | 7.10 | Mg 46% | −0.16 | 1.03 | 0.76 | 0.54 |
| 101 | 7.27 | Mg 43% | −0.06 | 0.86 | 0.99 | 0.60 |
| 102 | 7.28 | Mg 44% | −0.15 | 0.95 | 0.65 | 0.48 |
| 103 | 7.35 | O 70% | 1.30 | 4.87 | −0.36 | 1.94 |
| 104 | 7.47 | Mg 43% | −0.07 | 1.07 | 0.66 | 0.55 |
| 105 | 7.68 | O 84% | 1.36 | 3.84 | −0.22 | 1.66 |
| 106 | 7.69 | O 86% | 1.19 | 4.06 | −0.28 | 1.65 |
| 107 | 7.88 | O 73% | 1.14 | 3.60 | −0.12 | 1.54 |
| 108 | 7.99 | Mg 50% | 1.14 | 0.57 | 1.30 | 1.00 |
| 109 | 8.18 | Mg 82% | 0.34 | 7.75 | 0.30 | 2.79 |
| 110 | 8.49 | O 94% | 2.10 | 0.18 | 2.91 | 1.73 |
| 111 | 8.49 | Mg 46% | 2.10 | 0.18 | 2.91 | 1.73 |
| 112 | 8.73 | O 94% | 2.26 | 0.35 | 3.73 | 2.11 |
| 113 | 8.88 | O 45% | 2.26 | −0.06 | 2.08 | 1.43 |
| 114 | 9.07 | O 46% | 2.42 | −0.13 | 2.55 | 1.61 |
| 115 | 9.11 | O 96% | 2.39 | 0.27 | 3.78 | 2.15 |
| 116 | 9.28 | O 74% | 1.52 | 0.58 | 2.85 | 1.65 |
| 117 | 9.41 | Mg 55% | 2.00 | 0.11 | 2.18 | 1.43 |
| 118 | 9.44 | O 96% | 2.15 | 0.14 | 3.56 | 1.95 |
| 119 | 9.56 | O 53% | 0.25 | 0.75 | 1.60 | 0.87 |
| 120 | 9.65 | O 96% | 3.21 | −0.09 | 2.40 | 1.84 |
| 121 | 9.73 | O 75% | 2.75 | −0.02 | 2.37 | 1.70 |
| 122 | 9.81 | O 83% | 2.88 | −0.14 | 2.40 | 1.71 |
| 123 | 10.15 | O 63% | 2.36 | −0.24 | 2.29 | 1.47 |
| 124 | 10.53 | Mg 54% | 2.28 | 0.03 | 1.54 | 1.28 |
| 125 | 11.44 | O 97% | 2.37 | −0.38 | 2.17 | 1.39 |
| 126 | 11.52 | O 92% | 2.30 | −0.29 | 2.12 | 1.38 |
| 127 | 12.18 | O 99% | 0.45 | 3.11 | 0.18 | 1.25 |
| 128 | 12.21 | O 95% | 1.96 | −0.02 | 2.35 | 1.43 |
| 129 | 12.34 | O 89% | 2.43 | 0.12 | 1.44 | 1.33 |
| 130 | 12.40 | O 83% | 2.62 | 0.21 | 2.84 | 1.89 |
| 131 | 12.41 | O 89% | 0.30 | 3.50 | 0.09 | 1.30 |
| 132 | 12.55 | O 97% | 0.34 | 2.55 | 0.17 | 1.02 |
| 133 | 12.58 | O 93% | 2.18 | 0.12 | 1.87 | 1.39 |
| 134 | 12.69 | O 92% | 2.21 | −0.26 | 1.64 | 1.20 |
| 135 | 12.75 | O 89% | 0.02 | 6.54 | 0.08 | 2.21 |
| 136 | 12.76 | O 90% | 1.04 | 3.27 | 0.86 | 1.72 |
| 137 | 12.76 | O 94% | 1.04 | 3.27 | 0.86 | 1.72 |
| 138 | 12.93 | O 91% | 2.26 | 0.22 | 1.46 | 1.31 |
| 139 | 12.96 | O 90% | −0.03 | 6.58 | 0.14 | 2.23 |
| 140 | 13.06 | O 90% | 2.14 | 0.14 | 1.25 | 1.18 |
| 141 | 13.08 | O 98% | 0.41 | 2.57 | 0.18 | 1.05 |
| 142 | 13.21 | O 92% | 0.13 | 5.41 | 0.13 | 1.89 |
| 143 | 13.22 | O 89% | 2.12 | −0.27 | 1.51 | 1.12 |
| 144 | 13.26 | O 91% | 0.07 | 6.05 | 0.16 | 2.09 |
| 145 | 13.28 | O 86% | 1.98 | 0.02 | 1.38 | 1.13 |
| 146 | 13.30 | O 97% | 0.34 | 2.71 | 0.20 | 1.08 |
| 147 | 13.36 | O 85% | 2.12 | 0.94 | 2.46 | 1.84 |
| 148 | 13.38 | O 84% | 2.22 | 0.77 | 2.53 | 1.84 |
| 149 | 13.44 | O 86% | 2.12 | 0.86 | 2.51 | 1.83 |
| 150 | 13.46 | O 82% | 2.03 | −0.19 | 1.51 | 1.11 |
| 151 | 13.51 | O 86% | 2.16 | 1.06 | 2.76 | 2.00 |
| 152 | 13.61 | O 92% | 0.20 | 3.80 | 0.11 | 1.37 |
| 153 | 13.83 | O 93% | 0.09 | 5.83 | 0.25 | 2.06 |
| 154 | 14.14 | O 92% | 0.21 | 4.53 | 0.10 | 1.61 |
| 155 | 14.26 | O 87% | 1.45 | −0.01 | 2.91 | 1.45 |
| 156 | 14.59 | O 91% | 1.55 | 0.61 | 2.50 | 1.55 |
| 157 | 14.84 | O 94% | 0.13 | 5.10 | 0.24 | 1.82 |
| 158 | 14.99 | O 94% | 0.17 | 4.96 | 0.22 | 1.78 |
| 159 | 15.19 | O 85% | 2.07 | 0.00 | 2.27 | 1.45 |
| 160 | 15.26 | O 94% | 0.21 | 4.94 | 0.23 | 1.79 |
| 161 | 15.29 | O 94% | 0.26 | 4.84 | 0.24 | 1.78 |
| 162 | 15.31 | O 95% | 0.24 | 4.83 | 0.28 | 1.78 |
| 163 | 15.41 | O 87% | 1.58 | 0.16 | 3.31 | 1.69 |
| 164 | 16.04 | O 91% | 1.61 | −0.09 | 2.20 | 1.24 |
| 165 | 16.08 | O 66% | 1.98 | 0.50 | 2.66 | 1.71 |
| 166 | 16.42 | O 96% | 1.41 | 0.11 | 2.53 | 1.35 |
| 167 | 16.45 | O 66% | 1.78 | 0.57 | 2.61 | 1.65 |
| 168 | 16.59 | O 63% | 1.78 | 0.53 | 2.83 | 1.71 |
| 169 | 16.71 | O 92% | 1.35 | 0.18 | 2.79 | 1.44 |
| 170 | 16.94 | O 68% | 1.71 | 0.50 | 2.70 | 1.64 |
| 171 | 16.99 | O 88% | 1.39 | 0.18 | 2.83 | 1.47 |
| 172 | 17.02 | O 67% | 1.73 | 0.37 | 2.60 | 1.57 |
| 173 | 17.08 | O 72% | 1.64 | 0.81 | 2.83 | 1.76 |
| 174 | 17.32 | O 90% | 1.17 | 0.09 | 3.17 | 1.48 |
| 175 | 17.50 | O 86% | 1.38 | 0.01 | 2.18 | 1.19 |
| 176 | 18.18 | O 78% | 1.35 | 0.09 | 2.16 | 1.20 |
| 177 | 18.48 | O 72% | 1.48 | 0.38 | 2.10 | 1.32 |
| 178 | 18.69 | O 71% | 1.55 | 0.18 | 2.13 | 1.29 |
| 179 | 19.15 | O 71% | 1.78 | 0.09 | 1.69 | 1.18 |
| 180 | 20.25 | O 68% | 1.49 | 0.11 | 1.22 | 0.94 |

Over the whole mesh, with the branches numbered by frequency at each wave vector:

| Branch | Range (THz) | Mean γ | Its standard deviation | Heat capacity at 300 K (k) | Mostly |
| --- | --- | --- | --- | --- | --- |
| 1 | 0.24 to 2.22 | 3.51 | 2.85 | 0.993 | Ba 72% |
| 2 | 0.38 to 2.31 | 2.36 | 1.62 | 0.992 | Ba 55% |
| 3 | 0.43 to 2.39 | 2.14 | 1.05 | 0.992 | Ba 56% |
| 4 | 0.53 to 2.40 | 2.23 | 0.79 | 0.992 | Ba 60% |
| 5 | 0.60 to 2.43 | 2.11 | 0.83 | 0.992 | Ba 58% |
| 6 | 0.67 to 2.47 | 2.08 | 0.96 | 0.991 | Ba 55% |
| 7 | 0.77 to 2.74 | 1.68 | 1.06 | 0.990 | Cd 48% |
| 8 | 0.87 to 2.79 | 1.99 | 1.17 | 0.989 | Ba 48% |
| 9 | 0.99 to 2.83 | 2.11 | 1.16 | 0.989 | Ba 50% |
| 10 | 1.05 to 2.84 | 1.92 | 0.80 | 0.988 | Ba 51% |
| 11 | 1.10 to 2.98 | 1.72 | 0.80 | 0.988 | Ba 47% |
| 12 | 1.24 to 3.01 | 2.05 | 0.83 | 0.987 | Ba 52% |
| 13 | 1.29 to 3.07 | 1.84 | 0.98 | 0.987 | Cd 43% |
| 14 | 1.46 to 3.13 | 1.78 | 0.69 | 0.986 | Cd 45% |
| 15 | 1.49 to 3.19 | 1.78 | 0.73 | 0.986 | Cd 50% |
| 16 | 1.51 to 3.30 | 1.81 | 0.78 | 0.985 | Cd 56% |
| 17 | 1.65 to 3.31 | 1.99 | 0.73 | 0.985 | Cd 46% |
| 18 | 1.70 to 3.31 | 1.99 | 1.16 | 0.984 | Cd 49% |
| 19 | 1.81 to 3.39 | 1.92 | 0.76 | 0.984 | Cd 49% |
| 20 | 1.85 to 3.50 | 1.85 | 0.73 | 0.983 | Cd 60% |
| 21 | 1.94 to 3.50 | 1.96 | 0.58 | 0.982 | Cd 57% |
| 22 | 2.04 to 3.52 | 1.83 | 0.39 | 0.982 | Cd 57% |
| 23 | 2.11 to 3.55 | 1.83 | 0.47 | 0.981 | Cd 57% |
| 24 | 2.17 to 3.56 | 1.90 | 0.58 | 0.981 | Cd 55% |
| 25 | 2.21 to 3.60 | 1.84 | 0.54 | 0.980 | Cd 57% |
| 26 | 2.30 to 3.61 | 1.74 | 0.56 | 0.980 | Cd 60% |
| 27 | 2.33 to 3.61 | 1.69 | 0.38 | 0.979 | Cd 62% |
| 28 | 2.41 to 3.62 | 1.66 | 0.52 | 0.979 | Cd 64% |
| 29 | 2.46 to 3.64 | 1.64 | 0.46 | 0.978 | Cd 65% |
| 30 | 2.51 to 3.69 | 1.62 | 0.47 | 0.978 | Cd 64% |
| 31 | 2.58 to 3.70 | 1.63 | 0.46 | 0.977 | Cd 62% |
| 32 | 2.61 to 3.76 | 1.73 | 0.45 | 0.977 | Cd 55% |
| 33 | 2.71 to 3.83 | 1.70 | 0.60 | 0.976 | Cd 56% |
| 34 | 2.75 to 3.83 | 1.68 | 0.52 | 0.975 | Cd 54% |
| 35 | 2.77 to 3.87 | 1.60 | 0.32 | 0.975 | Cd 58% |
| 36 | 2.82 to 3.91 | 1.56 | 0.54 | 0.974 | Cd 48% |
| 37 | 2.84 to 3.93 | 1.47 | 0.59 | 0.973 | Cd 48% |
| 38 | 2.89 to 3.97 | 1.48 | 0.57 | 0.973 | Cd 48% |
| 39 | 2.91 to 4.07 | 1.58 | 0.49 | 0.972 | Cd 42% |
| 40 | 2.92 to 4.10 | 1.44 | 0.47 | 0.971 | Cd 45% |
| 41 | 2.95 to 4.14 | 1.45 | 0.50 | 0.971 | Cd 36% |
| 42 | 3.02 to 4.19 | 1.45 | 0.45 | 0.970 | Cd 37% |
| 43 | 3.06 to 4.19 | 1.44 | 0.48 | 0.969 | Cd 38% |
| 44 | 3.10 to 4.23 | 1.43 | 0.56 | 0.969 | Cd 37% |
| 45 | 3.11 to 4.26 | 1.45 | 0.56 | 0.968 | Cd 42% |
| 46 | 3.14 to 4.34 | 1.41 | 0.45 | 0.967 | Cd 43% |
| 47 | 3.24 to 4.44 | 1.40 | 0.55 | 0.967 | Cd 44% |
| 48 | 3.28 to 4.46 | 1.55 | 0.47 | 0.965 | Cd 38% |
| 49 | 3.42 to 4.54 | 1.53 | 0.46 | 0.964 | Cd 35% |
| 50 | 3.45 to 4.61 | 1.49 | 0.45 | 0.963 | Cd 36% |
| 51 | 3.56 to 4.68 | 1.65 | 0.39 | 0.962 | Cd 32% |
| 52 | 3.62 to 4.71 | 1.62 | 0.43 | 0.961 | Zn 34% |
| 53 | 3.68 to 5.15 | 1.47 | 0.39 | 0.959 | Cd 33% |
| 54 | 3.73 to 5.17 | 1.42 | 0.58 | 0.958 | Zn 39% |
| 55 | 3.76 to 5.33 | 1.67 | 0.38 | 0.955 | Cd 39% |
| 56 | 3.88 to 5.51 | 1.60 | 0.41 | 0.953 | Cd 39% |
| 57 | 3.89 to 5.54 | 1.57 | 0.41 | 0.952 | Cd 45% |
| 58 | 3.94 to 5.66 | 1.49 | 0.33 | 0.951 | Cd 43% |
| 59 | 3.95 to 5.67 | 1.50 | 0.40 | 0.950 | Cd 46% |
| 60 | 4.10 to 5.71 | 1.46 | 0.30 | 0.949 | Cd 45% |
| 61 | 4.16 to 5.73 | 1.47 | 0.26 | 0.947 | Cd 46% |
| 62 | 4.17 to 5.82 | 1.44 | 0.29 | 0.946 | Cd 47% |
| 63 | 4.19 to 5.90 | 1.47 | 0.29 | 0.945 | Cd 50% |
| 64 | 4.27 to 5.98 | 1.47 | 0.32 | 0.943 | Cd 45% |
| 65 | 4.33 to 6.05 | 1.47 | 0.29 | 0.942 | Cd 52% |
| 66 | 4.39 to 6.09 | 1.50 | 0.46 | 0.940 | Cd 47% |
| 67 | 4.45 to 6.21 | 1.46 | 0.30 | 0.939 | Cd 47% |
| 68 | 4.47 to 6.22 | 1.46 | 0.31 | 0.937 | Cd 46% |
| 69 | 4.56 to 6.30 | 1.90 | 0.87 | 0.934 | Cd 35% |
| 70 | 4.70 to 6.39 | 1.80 | 0.69 | 0.932 | Cd 36% |
| 71 | 4.73 to 6.45 | 1.90 | 0.73 | 0.931 | Cd 34% |
| 72 | 4.80 to 6.50 | 1.64 | 0.64 | 0.929 | Cd 31% |
| 73 | 4.82 to 6.59 | 1.91 | 0.73 | 0.927 | O 41% |
| 74 | 4.84 to 6.70 | 1.80 | 0.63 | 0.925 | O 41% |
| 75 | 4.88 to 6.72 | 1.89 | 0.58 | 0.924 | O 44% |
| 76 | 4.94 to 6.75 | 1.95 | 0.58 | 0.923 | O 44% |
| 77 | 4.97 to 6.90 | 2.00 | 0.59 | 0.921 | O 50% |
| 78 | 4.99 to 6.95 | 2.03 | 0.56 | 0.919 | O 54% |
| 79 | 5.01 to 7.01 | 2.20 | 0.50 | 0.917 | O 57% |
| 80 | 5.08 to 7.16 | 2.06 | 0.49 | 0.915 | O 58% |
| 81 | 5.10 to 7.20 | 2.30 | 0.64 | 0.914 | O 64% |
| 82 | 5.26 to 7.25 | 2.35 | 0.51 | 0.911 | O 69% |
| 83 | 5.92 to 7.31 | 2.19 | 0.48 | 0.908 | O 63% |
| 84 | 6.04 to 7.43 | 2.22 | 0.53 | 0.906 | O 66% |
| 85 | 6.11 to 7.48 | 2.21 | 0.47 | 0.905 | O 72% |
| 86 | 6.20 to 7.50 | 2.21 | 0.41 | 0.903 | O 71% |
| 87 | 6.27 to 7.59 | 2.20 | 0.39 | 0.901 | O 71% |
| 88 | 6.55 to 7.59 | 2.18 | 0.34 | 0.899 | O 72% |
| 89 | 6.59 to 7.65 | 2.18 | 0.36 | 0.897 | O 73% |
| 90 | 6.60 to 7.69 | 2.15 | 0.38 | 0.895 | O 73% |
| 91 | 6.69 to 7.90 | 2.06 | 0.38 | 0.893 | O 73% |
| 92 | 6.71 to 7.90 | 2.01 | 0.40 | 0.892 | O 72% |
| 93 | 6.72 to 8.01 | 2.02 | 0.45 | 0.890 | O 77% |
| 94 | 6.79 to 8.14 | 1.97 | 0.42 | 0.888 | O 77% |
| 95 | 6.79 to 8.21 | 1.89 | 0.51 | 0.886 | O 73% |
| 96 | 6.84 to 8.40 | 1.90 | 0.36 | 0.884 | O 77% |
| 97 | 6.89 to 8.61 | 1.83 | 0.52 | 0.882 | O 73% |
| 98 | 6.98 to 8.65 | 1.73 | 0.43 | 0.879 | O 74% |
| 99 | 7.08 to 8.68 | 1.69 | 0.50 | 0.876 | O 72% |
| 100 | 7.14 to 8.74 | 1.54 | 0.47 | 0.874 | O 69% |
| 101 | 7.32 to 8.81 | 1.54 | 0.43 | 0.871 | O 71% |
| 102 | 7.32 to 8.84 | 1.58 | 0.41 | 0.869 | O 70% |
| 103 | 7.46 to 8.92 | 1.63 | 0.40 | 0.866 | O 70% |
| 104 | 7.52 to 9.02 | 1.55 | 0.45 | 0.864 | O 68% |
| 105 | 7.71 to 9.12 | 1.59 | 0.35 | 0.861 | O 70% |
| 106 | 7.73 to 9.15 | 1.64 | 0.36 | 0.859 | O 72% |
| 107 | 7.88 to 9.19 | 1.59 | 0.33 | 0.856 | O 68% |
| 108 | 7.98 to 9.27 | 1.67 | 0.31 | 0.853 | O 73% |
| 109 | 8.06 to 9.39 | 1.70 | 0.33 | 0.851 | O 78% |
| 110 | 8.10 to 9.61 | 1.63 | 0.31 | 0.848 | O 78% |
| 111 | 8.16 to 9.83 | 1.63 | 0.35 | 0.845 | O 77% |
| 112 | 8.20 to 10.03 | 1.68 | 0.28 | 0.842 | O 78% |
| 113 | 8.34 to 10.36 | 1.66 | 0.30 | 0.839 | O 79% |
| 114 | 8.51 to 10.40 | 1.70 | 0.31 | 0.835 | O 82% |
| 115 | 8.55 to 10.49 | 1.60 | 0.27 | 0.831 | O 80% |
| 116 | 8.66 to 10.60 | 1.58 | 0.28 | 0.829 | O 79% |
| 117 | 8.76 to 10.66 | 1.55 | 0.26 | 0.826 | O 79% |
| 118 | 8.79 to 10.81 | 1.51 | 0.28 | 0.823 | O 77% |
| 119 | 9.02 to 10.87 | 1.48 | 0.30 | 0.820 | O 76% |
| 120 | 9.08 to 10.94 | 1.49 | 0.24 | 0.817 | O 76% |
| 121 | 9.22 to 11.01 | 1.41 | 0.23 | 0.814 | O 75% |
| 122 | 9.48 to 11.08 | 1.41 | 0.24 | 0.811 | O 74% |
| 123 | 9.48 to 11.19 | 1.45 | 0.21 | 0.807 | O 77% |
| 124 | 9.59 to 11.24 | 1.41 | 0.21 | 0.804 | O 72% |
| 125 | 9.66 to 11.35 | 1.42 | 0.19 | 0.800 | O 75% |
| 126 | 9.78 to 11.44 | 1.41 | 0.19 | 0.797 | O 78% |
| 127 | 9.83 to 11.99 | 1.41 | 0.13 | 0.791 | O 80% |
| 128 | 9.88 to 12.12 | 1.41 | 0.16 | 0.787 | O 80% |
| 129 | 9.92 to 12.15 | 1.37 | 0.18 | 0.783 | O 79% |
| 130 | 9.97 to 12.20 | 1.35 | 0.18 | 0.778 | O 77% |
| 131 | 10.28 to 12.38 | 1.42 | 0.23 | 0.773 | O 81% |
| 132 | 10.76 to 12.45 | 1.43 | 0.35 | 0.765 | O 83% |
| 133 | 10.80 to 12.50 | 1.40 | 0.29 | 0.759 | O 83% |
| 134 | 10.87 to 12.52 | 1.32 | 0.27 | 0.752 | O 77% |
| 135 | 10.92 to 12.53 | 1.28 | 0.21 | 0.748 | O 77% |
| 136 | 11.08 to 12.85 | 1.35 | 0.24 | 0.745 | O 78% |
| 137 | 11.26 to 13.01 | 1.37 | 0.22 | 0.738 | O 81% |
| 138 | 11.80 to 13.04 | 1.28 | 0.26 | 0.730 | O 72% |
| 139 | 11.91 to 13.07 | 1.24 | 0.21 | 0.725 | O 75% |
| 140 | 12.06 to 13.22 | 1.29 | 0.24 | 0.720 | O 75% |
| 141 | 12.19 to 13.30 | 1.25 | 0.24 | 0.716 | O 74% |
| 142 | 12.30 to 13.33 | 1.39 | 0.28 | 0.710 | O 75% |
| 143 | 12.39 to 13.45 | 1.43 | 0.30 | 0.704 | O 72% |
| 144 | 12.92 to 13.53 | 1.87 | 0.21 | 0.694 | O 86% |
| 145 | 13.18 to 13.68 | 1.81 | 0.23 | 0.689 | O 82% |
| 146 | 13.26 to 13.81 | 1.91 | 0.22 | 0.686 | O 83% |
| 147 | 13.38 to 14.07 | 1.85 | 0.23 | 0.682 | O 81% |
| 148 | 13.47 to 14.08 | 1.88 | 0.15 | 0.678 | O 84% |
| 149 | 13.55 to 14.17 | 1.77 | 0.27 | 0.674 | O 83% |
| 150 | 13.63 to 14.37 | 1.72 | 0.14 | 0.667 | O 83% |
| 151 | 13.64 to 14.70 | 1.64 | 0.13 | 0.659 | O 87% |
| 152 | 13.79 to 14.88 | 1.62 | 0.14 | 0.653 | O 88% |
| 153 | 14.00 to 14.95 | 1.60 | 0.17 | 0.646 | O 88% |
| 154 | 14.18 to 15.13 | 1.62 | 0.14 | 0.640 | O 92% |
| 155 | 14.29 to 15.23 | 1.60 | 0.14 | 0.637 | O 92% |
| 156 | 14.35 to 15.36 | 1.60 | 0.13 | 0.634 | O 93% |
| 157 | 14.46 to 15.49 | 1.62 | 0.13 | 0.631 | O 93% |
| 158 | 14.50 to 15.58 | 1.59 | 0.12 | 0.628 | O 92% |
| 159 | 14.53 to 15.72 | 1.60 | 0.14 | 0.625 | O 94% |
| 160 | 14.89 to 15.81 | 1.57 | 0.12 | 0.620 | O 88% |
| 161 | 15.08 to 15.96 | 1.54 | 0.11 | 0.614 | O 91% |
| 162 | 15.32 to 16.05 | 1.48 | 0.07 | 0.608 | O 90% |
| 163 | 15.42 to 16.20 | 1.52 | 0.16 | 0.601 | O 88% |
| 164 | 15.69 to 16.41 | 1.52 | 0.20 | 0.595 | O 86% |
| 165 | 15.77 to 16.45 | 1.57 | 0.22 | 0.590 | O 83% |
| 166 | 15.83 to 16.54 | 1.49 | 0.24 | 0.586 | O 87% |
| 167 | 15.84 to 16.67 | 1.49 | 0.26 | 0.584 | O 86% |
| 168 | 15.97 to 16.71 | 1.46 | 0.18 | 0.581 | O 86% |
| 169 | 16.02 to 16.78 | 1.45 | 0.17 | 0.579 | O 87% |
| 170 | 16.08 to 16.94 | 1.52 | 0.20 | 0.576 | O 85% |
| 171 | 16.10 to 17.03 | 1.48 | 0.17 | 0.573 | O 86% |
| 172 | 16.27 to 17.07 | 1.53 | 0.19 | 0.570 | O 85% |
| 173 | 16.36 to 17.28 | 1.56 | 0.23 | 0.566 | O 84% |
| 174 | 16.65 to 17.42 | 1.39 | 0.17 | 0.560 | O 86% |
| 175 | 16.74 to 17.72 | 1.33 | 0.14 | 0.555 | O 89% |
| 176 | 16.78 to 18.13 | 1.28 | 0.16 | 0.551 | O 85% |
| 177 | 16.86 to 18.65 | 1.25 | 0.13 | 0.536 | O 80% |
| 178 | 16.97 to 18.76 | 1.24 | 0.11 | 0.530 | O 77% |
| 179 | 17.04 to 19.19 | 1.24 | 0.08 | 0.522 | O 74% |
| 180 | 17.28 to 20.15 | 1.16 | 0.07 | 0.505 | O 71% |

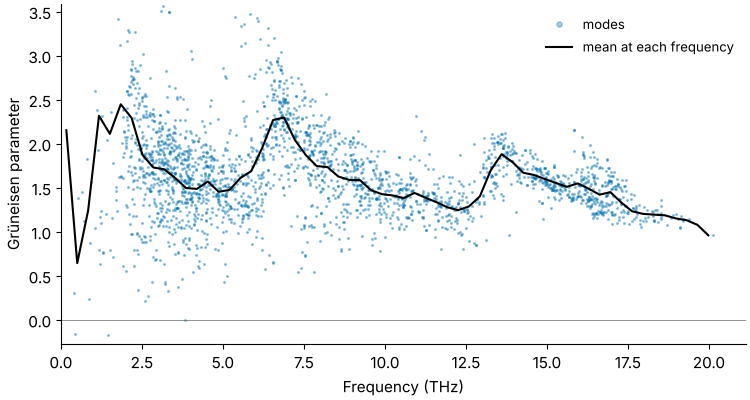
The volume Grüneisen parameters of 2,500 modes of S67 picked at random from the mesh, of which 14 lie outside the plot. A positive one softens as the crystal swells. Modes with a negative one hold 0.1% of the heat capacity at 300 K.

#### Expansion to first order

Warming at a fixed cell builds up a thermal pressure, positive in compression, whose slope with temperature is Σ c·γᵢ/V over the modes, where c is a mode's heat capacity. Letting the cell yield turns that into α = S·Σ c·γ/V. At 300 K, Cv = 2.5339 k per atom and V = 13.501 Å³ per atom, so Cv/V = 2.5912 MPa/K.

| Direction | γ, weighted by heat capacity | Thermal pressure's slope (MPa/K) | α (10⁻⁶/K) |
| --- | --- | --- | --- |
| xx | 1.569 | 4.066 | 11.43 |
| yy | 2.079 | 5.386 | 18.47 |
| zz | 1.433 | 3.713 | 4.07 |
| yz | 0.000 | 0.000 | 0.00 |
| xz | 0.000 | 0.000 | 0.00 |
| xy | 0.000 | 0.000 | 0.00 |

The first three add up to a volume coefficient of 34.0×10⁻⁶/K, and the shears are engineering strains. The tensor's principal values are 4.1, 11.4, 18.5×10⁻⁶/K. Zero-point motion alone swells the static cell by 0.75% in volume. The heat capacity at constant pressure adds T·V·α·C·α, which is 0.0472 k per atom at 300 K.

| T (K) | γ = αBV/Cv | α along a (10⁻⁶/K) | along b | along c | α volume | Volume over the static one (%) | Cp (J/(K mol of atoms)) |
| --- | --- | --- | --- | --- | --- | --- | --- |
| 30 | 1.883 | 0.71 | 2.64 | −0.32 | 3.02 | 0.751 | 1.665 |
| 40 | 1.821 | 1.43 | 4.36 | −0.40 | 5.40 | 0.755 | 3.079 |
| 50 | 1.786 | 2.17 | 6.09 | −0.47 | 7.79 | 0.762 | 4.528 |
| 75 | 1.750 | 3.97 | 9.77 | −0.48 | 13.26 | 0.788 | 7.876 |
| 100 | 1.734 | 5.64 | 12.32 | −0.10 | 17.86 | 0.827 | 10.724 |
| 125 | 1.720 | 7.04 | 14.07 | 0.51 | 21.63 | 0.877 | 13.114 |
| 150 | 1.709 | 8.17 | 15.32 | 1.20 | 24.69 | 0.935 | 15.099 |
| 200 | 1.691 | 9.77 | 16.93 | 2.44 | 29.15 | 1.070 | 18.078 |
| 250 | 1.680 | 10.78 | 17.88 | 3.39 | 32.04 | 1.223 | 20.084 |
| 300 | 1.672 | 11.43 | 18.47 | 4.07 | 33.97 | 1.389 | 21.461 |
| 350 | 1.668 | 11.86 | 18.86 | 4.56 | 35.28 | 1.562 | 22.438 |
| 400 | 1.664 | 12.17 | 19.13 | 4.91 | 36.20 | 1.741 | 23.156 |
| 450 | 1.662 | 12.39 | 19.32 | 5.17 | 36.88 | 1.924 | 23.704 |
| 500 | 1.660 | 12.55 | 19.46 | 5.37 | 37.38 | 2.109 | 24.137 |
| 600 | 1.658 | 12.77 | 19.64 | 5.63 | 38.05 | 2.487 | 24.783 |
| 700 | 1.656 | 12.91 | 19.76 | 5.81 | 38.48 | 2.870 | 25.255 |
| 800 | 1.655 | 13.00 | 19.84 | 5.92 | 38.76 | 3.256 | 25.628 |
| 900 | 1.654 | 13.07 | 19.89 | 6.00 | 38.96 | 3.645 | 25.943 |
| 1000 | 1.654 | 13.11 | 19.93 | 6.06 | 39.10 | 4.035 | 26.219 |

Under 30 K the mesh is too coarse for the few modes that count.

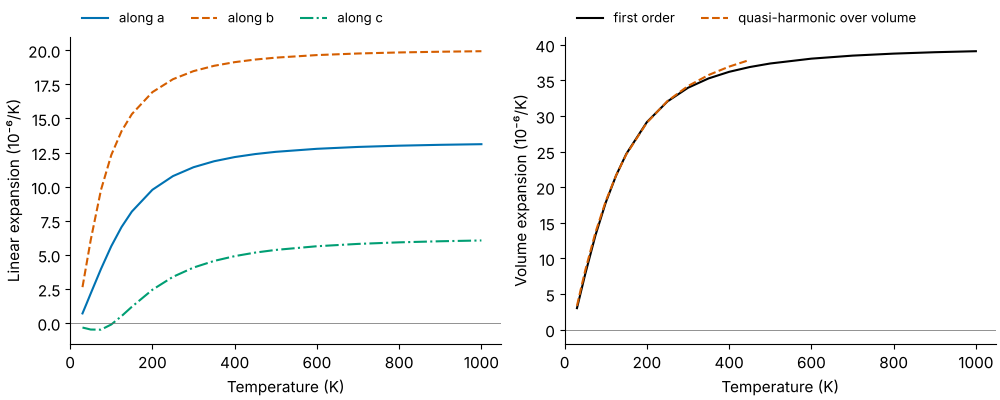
The coefficients of thermal expansion of S67, along the conventional cell's axes to first order (left) and of its volume (right). The quasi-harmonic curve ends where its least free energy leaves the volumes in the fit, or at 1,000 K.

#### The quasi-harmonic approximation over volume

At each of these volumes the cell's shape and the atoms were relaxed in the static potential, and the phonons were calculated again. Energies are in meV per atom, the static one being measured from the static minimum.

| Change (%) | Volume (Å³/atom) | Static energy | Static pressure (GPa) | Lowest mode (THz) | Mean (THz) | Phonons' free energy at 0 K | 300 K | 600 K | 900 K | In the fit |
| --- | --- | --- | --- | --- | --- | --- | --- | --- | --- | --- |
| −3.5 | 13.029 | 7.03 | 4.927 | 0.26 | 8.668 | 53.77 | 18.48 | −82.36 | −221.27 | yes |
| −2.0 | 13.231 | 2.23 | 2.699 | 0.25 | 8.468 | 52.53 | 16.33 | −86.16 | −226.82 | yes |
| −1.0 | 13.366 | 0.55 | 1.312 | 0.25 | 8.336 | 51.71 | 14.86 | −88.77 | −230.64 | yes |
| 0.0 | 13.501 | 0.00 | 0.000 | 0.24 | 8.206 | 50.90 | 13.37 | −91.42 | −234.52 | yes |
| 1.0 | 13.636 | 0.51 | −1.217 | 0.21 | 8.085 | 50.15 | 11.96 | −93.94 | −238.22 | yes |
| 2.0 | 13.771 | 2.02 | −2.345 | 0.16 | 7.975 | 49.47 | 10.65 | −96.31 | −241.69 | yes |
| 3.5 | 13.974 | 5.92 | −3.802 | 0.48i | 7.855 | 48.73 | 9.10 | −99.08 | −245.73 | no |
| 5.0 | 14.176 | 11.56 | −5.089 | 0.45i | 7.749 | 48.07 | 7.66 | −101.71 | −249.59 | no |
| 7.0 | 14.446 | 21.42 | −6.560 | 0.09i | 7.617 | 47.25 | 5.76 | −105.25 | −254.86 | no |
| 9.5 | 14.784 | 36.79 | −7.898 | 0.11i | 7.489 | 46.46 | 3.85 | −108.80 | −260.10 | no |

Modes that are imaginary or under 0.1 THz are left out of the sums, and take their entropy with them. So the fit uses the longest run of volumes round the static one in which a real lowest mode keeps a third of its frequency, the share that is left out changes by under 0.05%, the cell relaxed, and the results lie on smooth curves.

The static energy is fitted by a third-order Birch–Murnaghan curve, which gives the calculated pressures within 0.02 GPa, and the phonons' free energy by a parabola, which misses it at 300 K by at most 0.041 meV per atom. Their sum F is least at the equilibrium volume. There B = V·∂²F/∂V², α = (∂s/∂V)/B with s the entropy, and Cp = Cv + T·V·B·α².

| T (K) | Volume (Å³/atom) | B (GPa) | α volume (10⁻⁶/K) | The same to first order | Cp (J/(K mol of atoms)) |
| --- | --- | --- | --- | --- | --- |
| 0 | 13.5988 | 124.7 | 0.0 | 0.0 | 0.000 |
| 50 | 13.6008 | 124.5 | 8.3 | 7.8 | 4.611 |
| 75 | 13.6045 | 124.1 | 13.7 | 13.3 | 7.978 |
| 100 | 13.6099 | 123.6 | 18.0 | 17.9 | 10.837 |
| 125 | 13.6168 | 123.2 | 21.6 | 21.6 | 13.232 |
| 150 | 13.6246 | 122.7 | 24.6 | 24.7 | 15.218 |
| 200 | 13.6429 | 121.6 | 29.1 | 29.1 | 18.188 |
| 250 | 13.6639 | 120.6 | 32.1 | 32.0 | 20.177 |
| 300 | 13.6866 | 119.5 | 34.2 | 34.0 | 21.536 |
| 350 | 13.7107 | 118.4 | 35.8 | 35.3 | 22.495 |
| 400 | 13.7356 | 117.4 | 36.9 | 36.2 | 23.199 |
| 450 | 13.7614 | 116.3 | 37.9 | 36.9 | 23.735 |

By 500 K the least free energy has left the volumes in the fit, and no value is given.

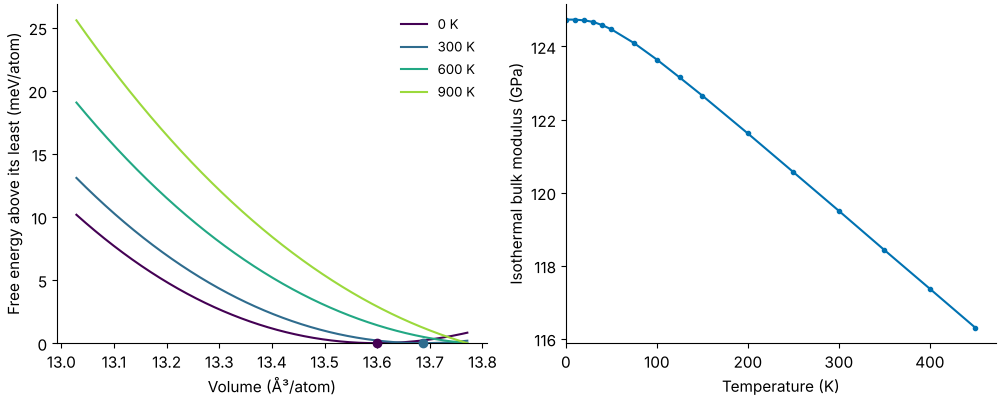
The fitted quasi-harmonic free energy of S67 against volume, each curve measured from its own lowest value, with a dot on each minimum that lies inside the range (left). The bulk modulus is the curvature at the minimum (right).

#### Error bars

The first-order calculation was repeated with a supercell of 1800 atoms, a mesh of 12×10×2 and strains of ±1.0%. Its lowest mode is 0.34 THz. At 300 K the two runs give the following.

| Run | α along a (10⁻⁶/K) | along b | along c | α volume | γ = αBV/Cv | Static B (GPa) | Cp (J/(K mol of atoms)) | Entropy (J/(K mol of atoms)) |
| --- | --- | --- | --- | --- | --- | --- | --- | --- |
| Main | 11.43 | 18.47 | 4.07 | 33.97 | 1.67 | 127.59 | 21.46 | 25.09 |
| Repeated | 16.37 | 4.03 | 8.74 | 29.14 | 1.41 | 125.49 | 21.34 | 25.10 |

The fit over volume was repeated without an outer volume.

| Fit | B (GPa) | α volume (10⁻⁶/K) |
| --- | --- | --- |
| All volumes | 119.50 | 34.21 |
| Without the smallest | 122.77 | 32.39 |

| Value | Source | Arithmetic | Change |
| --- | --- | --- | --- |
| Volume expansion, first order (10⁻⁶/K) | supercell, mesh and strain | 29.14 − 33.97 | −4.83 |
| Volume expansion, first order (10⁻⁶/K) | the two theories | 34.21 − 33.97 | 0.24 |
| Volume expansion, quasi-harmonic over volume (10⁻⁶/K) | the two theories | 33.97 − 34.21 | −0.24 |
| Volume expansion, quasi-harmonic over volume (10⁻⁶/K) | the fit's range | 32.39 − 34.21 | −1.82 |
| Grüneisen parameter, αBV/Cv | supercell, mesh and strain | 1.41 − 1.67 | −0.26 |
| Grüneisen parameter, αBV/Cv | the two theories | 0.24 × 0.0492, which is BV/Cv in 10⁶ K | 0.01 |
| Cp (J/(K mol of atoms)) | supercell, mesh and strain | 21.34 − 21.46 | −0.12 |
| Cp (J/(K mol of atoms)) | the expansion's bar | 2 × 4.84/33.97 × 0.39, which is Cp − Cv | 0.11 |
| Vibrational entropy (J/(K mol of atoms)) | supercell, mesh and strain | 25.10 − 25.09 | 0.01 |
| Static bulk modulus (GPa) | supercell, mesh and strain | 125.49 − 127.59 | −2.10 |
| Bulk modulus, quasi-harmonic over volume (GPa) | the fit's range | 122.77 − 119.50 | 3.27 |

A value's bar is the root of the sum of the squares of its changes, and at least one in the last place that is printed.

### The polymorph's values

| At 300 K | Value | Error bar | The bar covers |
| --- | --- | --- | --- |
| Volume expansion, first order (10⁻⁶/K) | 34.0 | ±4.8 | supercell, mesh and strain; the two theories |
| Volume expansion, quasi-harmonic over volume (10⁻⁶/K) | 34.2 | ±1.8 | the two theories; the fit's range |
| Grüneisen parameter, αBV/Cv | 1.67 | ±0.26 | supercell, mesh and strain; the two theories |
| Cp (J/(K mol of atoms)) | 21.46 | ±0.16 | supercell, mesh and strain; the expansion's bar |
| Vibrational entropy (J/(K mol of atoms)) | 25.09 | ±0.01 | supercell, mesh and strain |
| Static bulk modulus (GPa) | 127.6 | ±2.1 | supercell, mesh and strain |
| Bulk modulus, quasi-harmonic over volume (GPa) | 119.5 | ±3.3 | the fit's range |
| Cp (J/(g K)) | 0.404 | ±0.003 | supercell, mesh and strain; the expansion's bar |
| Debye temperature of the hot limit, from the mean square frequency (K) | 587 | not calculated | nothing |

The linear expansion of S67 at 300 K, to first order and in 10⁻⁶/K, is:

| Run | Along a | Along b | Along c | Least principal value | Middle | Greatest |
| --- | --- | --- | --- | --- | --- | --- |
| Main | 11.4 | 18.5 | 4.1 | 4.1 | 11.4 | 18.5 |
| Repeated with other settings | 16.4 | 4.0 | 8.7 | 4.0 | 8.7 | 16.4 |

As a test, six supercells were drawn from the harmonic phonons' own distribution of displacements, with zero-point motion. This is the rms force that the harmonic constants miss in them, as a share of the whole, at the first of 100, 300 and 600 K where it passes 40%. The test's supercell is smaller than the phonons', and has harmonic constants of its own. A large share need not shift an element's mean frequency much.

| T (K) | All atoms of S67 | O | Mg | Zn | Cd | Ba |
| --- | --- | --- | --- | --- | --- | --- |
| 600 | 44% | 43% | 51% | 48% | 39% | 35% |

No bar covers anharmonicity beyond the quasi-harmonic level or the functional's error. The two runs' linear values differ by over half of their range, so the anisotropy isn't resolved. With the force constants interpolated between the supercell's own wave vectors, S67 has imaginary modes down to 0.56i THz, which are left out of any sum that meets them. At Γ, where nothing is interpolated, the lowest is 0.56i THz. So the structure may distort when cold, and values that hang on the lowest modes are unsure. In S67 44% of the rms force at 600 K isn't harmonic, so its values at that temperature and above are rough. No separate long-range electric term is added to the phonons, so the splitting of longitudinal from transverse optical modes is missing at Γ and rough near it. Values above room temperature assume that the phase survives.

The route over volume fits a parabola to the phonons' free energy and entropy. On the same volumes, other polynomials give:

| T (K) | Fit | Volume expansion (10⁻⁶/K) | Bulk modulus (GPa) |
| --- | --- | --- | --- |
| 300 | Parabola, as above | 34.2 | 119.5 |
| 300 | Cubic | 30.1 | 130.8 |
| 300 | Quartic | 29.7 | 132.4 |
| 400 | Parabola, as above | 36.9 | 117.4 |
| 400 | Cubic | 30.4 | 134.1 |
| 400 | Quartic | 29.6 | 137.1 |

So these quasi-harmonic values hang on the fit's order, which no bar covers. The higher orders also follow the noise more, so they don't replace the parabola's.

## Thermal conductivity of the lattice of polymorph S67

The phonons here are calculated in the learned interatomic potential that was used for the structure search.

Phonons carry heat in two ways. Each mode travels as a particle until it is scattered, which gives κ = Σ c·v·v·τ/V from its heat capacity c, group velocity v and lifetime τ. Where branches lie closer together than their widths, heat also passes between them like a wave. That second part, the coherence, comes from the terms of the Green–Kubo formula that join two different branches at one wave vector, each weighted by a Lorentzian of their difference in frequency with the sum of their widths. It is negligible in simple crystals, but its share grows with temperature, and it can dominate in large or soft cells. Both need the modes' widths, and so the cubic part of the energy.

### Polymorph S67

The structure (60 atoms in the primitive cell) is at rest in the potential, and its harmonic constants come from a supercell of 3420 atoms.

#### How anharmonic it is

Six supercells were drawn at each temperature from the harmonic phonons' own distribution of displacements, with zero-point motion and without modes under 0.3 THz. The measure is the rms of the force that the harmonic constants miss, over the rms of the whole force. The test's supercell is smaller than the phonons', and has harmonic constants of its own. Perturbation theory is taken here to be rough where that passes 0.4.

| T (K) | All atoms | O | Mg | Zn | Cd | Ba |
| --- | --- | --- | --- | --- | --- | --- |
| 100 | 0.189 | 0.170 | 0.198 | 0.239 | 0.216 | 0.163 |
| 300 | 0.287 | 0.278 | 0.253 | 0.368 | 0.289 | 0.230 |
| 600 | 0.435 | 0.429 | 0.515 | 0.477 | 0.387 | 0.349 |

#### Third-order force constants

Each atom of the primitive cell was moved by ±0.03 Å along each axis, together with each atom within 5.33 Å of it, in a supercell of 600 atoms. That took 99,936 supercells. From the force F on a third atom, Φ = −[F(+,+) − F(+,−) − F(−,+) + F(−,−)]/(4h²), where h is the step. The constants were kept for the 65,184 ordered sets of three atoms, the first in the primitive cell, that all lie within that range of one another. They should not depend on the order of the three, and averaging over the orders changed them by 0.74%. They should also sum to zero over any one atom, since moving the whole crystal costs nothing. The cut-off breaks that rule slightly, and restoring it changed them by 1.02%.

#### Widths

A mode decays into two others, or merges with one, at a rate given by the golden rule, and its width is that rate over 2π. The sum runs over a mesh of 105 wave vectors, of which 24 are distinct, with tetrahedra for the conservation of energy. Natural isotopes add a width that doesn't depend on temperature. Widths here are full widths in THz, and a lifetime is τ = 1/(2π × width). These are the optical modes at Γ. The rule fails for a mode that is wider than its frequency, and overstates the isotopes' width in a flat branch. No separate long-range electric term is added to the phonons, so the splitting of longitudinal from transverse optical modes is missing at Γ and rough near it.

| Mode | THz | Width at 100 K | 300 K | 600 K | From isotopes | Lifetime at 300 K (ps) |
| --- | --- | --- | --- | --- | --- | --- |
| 5 | 0.37 | 0.0005 | 0.0022 | 0.0046 | 0.0000 | 72.5 |
| 6 | 0.49 | 0.0012 | 0.0050 | 0.0105 | 0.0000 | 31.9 |
| 7 | 0.60 | 0.0005 | 0.0022 | 0.0046 | 0.0000 | 71.8 |
| 8 | 0.63 | 0.0026 | 0.0106 | 0.0221 | 0.0000 | 15.0 |
| 9 | 0.78 | 0.0027 | 0.0122 | 0.0257 | 0.0000 | 13.1 |
| 10 | 0.99 | 0.0041 | 0.0219 | 0.0470 | 0.0000 | 7.26 |
| 11 | 1.05 | 0.0011 | 0.0053 | 0.0114 | 0.0000 | 30.0 |
| 12 | 1.10 | 0.0009 | 0.0045 | 0.0098 | 0.0000 | 35.1 |
| 13 | 1.12 | 0.0091 | 0.0408 | 0.0858 | 0.0000 | 3.90 |
| 14 | 1.19 | 0.0038 | 0.0184 | 0.0393 | 0.0000 | 8.64 |
| 15 | 1.24 | 0.0057 | 0.0262 | 0.0551 | 0.0000 | 6.08 |
| 16 | 1.43 | 0.0068 | 0.0364 | 0.0780 | 0.0000 | 4.37 |
| 17 | 1.46 | 0.0534 | 0.2676 | 0.5681 | 0.0000 | 0.595 |
| 18 | 1.60 | 0.0057 | 0.0282 | 0.0597 | 0.0000 | 5.64 |
| 19 | 1.61 | 0.0049 | 0.0253 | 0.0543 | 0.0000 | 6.27 |
| 20 | 1.79 | 0.0095 | 0.0513 | 0.1103 | 0.0001 | 3.10 |
| 21 | 1.96 | 0.0561 | 0.2820 | 0.5971 | 0.0001 | 0.564 |
| 22 | 1.98 | 0.0068 | 0.0355 | 0.0764 | 0.0001 | 4.46 |
| 23 | 2.06 | 0.0096 | 0.0511 | 0.1097 | 0.0002 | 3.11 |
| 24 | 2.09 | 0.1426 | 0.6621 | 1.3852 | 0.0003 | 0.240 |
| 25 | 2.09 | 0.0038 | 0.0184 | 0.0397 | 0.0001 | 8.59 |
| 26 | 2.11 | 0.0028 | 0.0142 | 0.0307 | 0.0002 | 11.1 |
| 27 | 2.26 | 0.0085 | 0.0437 | 0.0941 | 0.0002 | 3.62 |
| 28 | 2.30 | 0.0099 | 0.0490 | 0.1048 | 0.0003 | 3.23 |
| 29 | 2.33 | 0.0502 | 0.2333 | 0.4893 | 0.0001 | 0.682 |
| 30 | 2.39 | 0.0891 | 0.4344 | 0.9158 | 0.0002 | 0.366 |
| 31 | 2.48 | 0.0107 | 0.0508 | 0.1080 | 0.0003 | 3.12 |
| 32 | 2.49 | 0.0191 | 0.0799 | 0.1657 | 0.0003 | 1.98 |
| 33 | 2.54 | 0.0081 | 0.0401 | 0.0862 | 0.0003 | 3.94 |
| 34 | 2.58 | 0.0311 | 0.1447 | 0.3043 | 0.0002 | 1.10 |
| 35 | 2.74 | 0.0146 | 0.0797 | 0.1721 | 0.0009 | 1.97 |
| 36 | 2.76 | 0.0190 | 0.1035 | 0.2223 | 0.0018 | 1.51 |
| 37 | 2.77 | 0.0126 | 0.0686 | 0.1483 | 0.0012 | 2.28 |
| 38 | 2.86 | 0.0089 | 0.0432 | 0.0936 | 0.0005 | 3.65 |
| 39 | 2.87 | 0.0342 | 0.1381 | 0.2857 | 0.0003 | 1.15 |
| 40 | 2.89 | 0.0068 | 0.0301 | 0.0649 | 0.0009 | 5.13 |
| 41 | 2.90 | 0.0139 | 0.0738 | 0.1584 | 0.0014 | 2.12 |
| 42 | 2.92 | 0.0173 | 0.0749 | 0.1565 | 0.0009 | 2.10 |
| 43 | 3.01 | 0.0113 | 0.0654 | 0.1416 | 0.0019 | 2.36 |
| 44 | 3.05 | 0.0092 | 0.0405 | 0.0846 | 0.0018 | 3.77 |
| 45 | 3.07 | 0.1053 | 0.5014 | 1.0546 | 0.0008 | 0.317 |
| 46 | 3.09 | 0.0075 | 0.0359 | 0.0759 | 0.0022 | 4.18 |
| 47 | 3.12 | 0.0075 | 0.0379 | 0.0828 | 0.0015 | 4.05 |
| 48 | 3.14 | 0.0179 | 0.0830 | 0.1743 | 0.0008 | 1.90 |
| 49 | 3.29 | 0.1153 | 0.5308 | 1.1129 | 0.0021 | 0.299 |
| 50 | 3.46 | 0.0094 | 0.0421 | 0.0886 | 0.0017 | 3.64 |
| 51 | 3.53 | 0.0583 | 0.2286 | 0.4717 | 0.0006 | 0.694 |
| 52 | 3.57 | 0.0355 | 0.1813 | 0.3850 | 0.0012 | 0.872 |
| 53 | 3.59 | 0.0094 | 0.0443 | 0.0947 | 0.0010 | 3.51 |
| 54 | 3.68 | 0.0082 | 0.0331 | 0.0684 | 0.0008 | 4.70 |
| 55 | 3.72 | 0.0128 | 0.0550 | 0.1167 | 0.0010 | 2.84 |
| 56 | 3.79 | 0.0939 | 0.3582 | 0.7354 | 0.0003 | 0.444 |
| 57 | 3.81 | 0.0104 | 0.0454 | 0.0967 | 0.0011 | 3.42 |
| 58 | 3.92 | 0.0186 | 0.0749 | 0.1568 | 0.0024 | 2.06 |
| 59 | 3.95 | 0.0837 | 0.3846 | 0.8085 | 0.0047 | 0.409 |
| 60 | 3.99 | 0.0451 | 0.1826 | 0.3780 | 0.0003 | 0.870 |
| 61 | 4.02 | 0.0510 | 0.2071 | 0.4288 | 0.0002 | 0.768 |
| 62 | 4.02 | 0.0634 | 0.2491 | 0.5135 | 0.0002 | 0.638 |
| 63 | 4.15 | 0.0182 | 0.0756 | 0.1590 | 0.0013 | 2.07 |
| 64 | 4.27 | 0.0242 | 0.1191 | 0.2520 | 0.0007 | 1.33 |
| 65 | 4.28 | 0.0557 | 0.2064 | 0.4237 | 0.0004 | 0.769 |
| 66 | 4.33 | 0.0425 | 0.1929 | 0.4054 | 0.0011 | 0.820 |
| 67 | 4.35 | 0.0625 | 0.3220 | 0.6871 | 0.0013 | 0.492 |
| 68 | 4.42 | 0.0235 | 0.0875 | 0.1814 | 0.0011 | 1.80 |
| 69 | 4.49 | 0.0268 | 0.0999 | 0.2068 | 0.0009 | 1.58 |
| 70 | 4.68 | 0.1053 | 0.4755 | 0.9997 | 0.0016 | 0.334 |
| 71 | 4.73 | 0.1031 | 0.4259 | 0.8860 | 0.0008 | 0.373 |
| 72 | 4.75 | 0.1119 | 0.4712 | 0.9826 | 0.0007 | 0.337 |
| 73 | 4.77 | 0.0260 | 0.0920 | 0.1896 | 0.0012 | 1.71 |
| 74 | 4.81 | 0.0314 | 0.1223 | 0.2529 | 0.0022 | 1.28 |
| 75 | 4.83 | 0.0223 | 0.0836 | 0.1744 | 0.0014 | 1.87 |
| 76 | 4.90 | 0.0175 | 0.0690 | 0.1429 | 0.0013 | 2.26 |
| 77 | 4.91 | 0.0327 | 0.1150 | 0.2371 | 0.0017 | 1.36 |
| 78 | 4.93 | 0.1054 | 0.4555 | 0.9522 | 0.0031 | 0.347 |
| 79 | 4.98 | 0.0323 | 0.1454 | 0.3059 | 0.0018 | 1.08 |
| 80 | 5.05 | 0.0331 | 0.1232 | 0.2572 | 0.0016 | 1.27 |
| 81 | 5.06 | 0.0157 | 0.0742 | 0.1605 | 0.0030 | 2.06 |
| 82 | 5.27 | 0.0300 | 0.1133 | 0.2375 | 0.0022 | 1.38 |
| 83 | 5.85 | 0.0652 | 0.2638 | 0.5478 | 0.0012 | 0.601 |
| 84 | 5.88 | 0.2160 | 0.7869 | 1.6175 | 0.0002 | 0.202 |
| 85 | 6.12 | 0.0299 | 0.1083 | 0.2271 | 0.0081 | 1.37 |
| 86 | 6.14 | 0.1083 | 0.3638 | 0.7401 | 0.0004 | 0.437 |
| 87 | 6.38 | 0.1942 | 0.7624 | 1.5800 | 0.0002 | 0.209 |
| 88 | 6.40 | 0.0234 | 0.0789 | 0.1633 | 0.0101 | 1.79 |
| 89 | 6.45 | 0.1268 | 0.4495 | 0.9256 | 0.0060 | 0.349 |
| 90 | 6.48 | 0.2444 | 0.9092 | 1.8735 | 0.0001 | 0.175 |
| 91 | 6.61 | 0.1814 | 0.6966 | 1.4427 | 0.0001 | 0.228 |
| 92 | 6.65 | 0.1268 | 0.4437 | 0.9108 | 0.0115 | 0.350 |
| 93 | 6.68 | 0.1541 | 0.5448 | 1.1203 | 0.0116 | 0.286 |
| 94 | 6.68 | 0.2196 | 0.7726 | 1.5856 | 0.0010 | 0.206 |
| 95 | 6.72 | 0.0451 | 0.1582 | 0.3322 | 0.0062 | 0.968 |
| 96 | 6.73 | 0.1724 | 0.6677 | 1.3978 | 0.0004 | 0.238 |
| 97 | 6.77 | 0.1724 | 0.6232 | 1.2833 | 0.0005 | 0.255 |
| 98 | 6.78 | 0.1467 | 0.5339 | 1.1019 | 0.0151 | 0.290 |
| 99 | 6.91 | 0.1022 | 0.3290 | 0.6684 | 0.0011 | 0.482 |
| 100 | 7.10 | 0.0292 | 0.1130 | 0.2395 | 0.0016 | 1.39 |
| 101 | 7.27 | 0.0366 | 0.1382 | 0.2919 | 0.0021 | 1.13 |
| 102 | 7.28 | 0.0346 | 0.1375 | 0.2950 | 0.0042 | 1.12 |
| 103 | 7.35 | 0.1055 | 0.3335 | 0.6763 | 0.0043 | 0.471 |
| 104 | 7.47 | 0.0310 | 0.1267 | 0.2716 | 0.0037 | 1.22 |
| 105 | 7.68 | 0.1078 | 0.3184 | 0.6416 | 0.0014 | 0.498 |
| 106 | 7.69 | 0.0646 | 0.2070 | 0.4218 | 0.0019 | 0.762 |
| 107 | 7.88 | 0.1008 | 0.2924 | 0.5882 | 0.0021 | 0.540 |
| 108 | 7.99 | 0.0313 | 0.1125 | 0.2378 | 0.0063 | 1.34 |
| 109 | 8.18 | 0.0859 | 0.2745 | 0.5638 | 0.0066 | 0.566 |
| 110 | 8.49 | 0.1334 | 0.3916 | 0.7926 | 0.0006 | 0.406 |
| 111 | 8.49 | 0.0751 | 0.2521 | 0.5231 | 0.0052 | 0.619 |
| 112 | 8.73 | 0.1482 | 0.4272 | 0.8610 | 0.0008 | 0.372 |
| 113 | 8.88 | 0.1085 | 0.3251 | 0.6629 | 0.0056 | 0.481 |
| 114 | 9.07 | 0.1000 | 0.3123 | 0.6395 | 0.0082 | 0.497 |
| 115 | 9.11 | 0.3918 | 1.0036 | 1.9765 | 0.0015 | 0.158 |
| 116 | 9.28 | 0.1454 | 0.3946 | 0.7861 | 0.0024 | 0.401 |
| 117 | 9.41 | 0.0780 | 0.2511 | 0.5194 | 0.0186 | 0.590 |
| 118 | 9.44 | 0.2366 | 0.5941 | 1.1676 | 0.0013 | 0.267 |
| 119 | 9.56 | 0.0991 | 0.2669 | 0.5329 | 0.0083 | 0.578 |
| 120 | 9.65 | 0.3033 | 0.7815 | 1.5417 | 0.0010 | 0.203 |
| 121 | 9.73 | 0.2905 | 0.7155 | 1.4037 | 0.0039 | 0.221 |
| 122 | 9.81 | 0.3785 | 0.9179 | 1.7941 | 0.0022 | 0.173 |
| 123 | 10.15 | 0.3966 | 0.9651 | 1.8902 | 0.0038 | 0.164 |
| 124 | 10.53 | 0.1393 | 0.3664 | 0.7297 | 0.0050 | 0.429 |
| 125 | 11.44 | 0.4842 | 1.1213 | 2.1724 | 0.0003 | 0.142 |
| 126 | 11.52 | 0.6014 | 1.3719 | 2.6528 | 0.0004 | 0.116 |
| 127 | 12.18 | 0.2877 | 0.7033 | 1.3811 | 0.0005 | 0.226 |
| 128 | 12.21 | 0.2575 | 0.6004 | 1.1673 | 0.0008 | 0.265 |
| 129 | 12.34 | 0.2445 | 0.5908 | 1.1574 | 0.0020 | 0.268 |
| 130 | 12.40 | 0.2537 | 0.7600 | 1.5466 | 0.0007 | 0.209 |
| 131 | 12.41 | 0.2065 | 0.5387 | 1.0744 | 0.0008 | 0.295 |
| 132 | 12.55 | 0.1860 | 0.4412 | 0.8637 | 0.0006 | 0.360 |
| 133 | 12.58 | 0.2244 | 0.5325 | 1.0395 | 0.0016 | 0.298 |
| 134 | 12.69 | 0.3382 | 0.7573 | 1.4589 | 0.0006 | 0.210 |
| 135 | 12.75 | 0.3802 | 0.9741 | 1.9299 | 0.0006 | 0.163 |
| 136 | 12.76 | 0.3868 | 0.9961 | 1.9749 | 0.0005 | 0.160 |
| 137 | 12.76 | 0.2596 | 0.6057 | 1.1775 | 0.0012 | 0.262 |
| 138 | 12.93 | 0.1911 | 0.4500 | 0.8784 | 0.0017 | 0.352 |
| 139 | 12.96 | 0.3133 | 0.8171 | 1.6232 | 0.0010 | 0.195 |
| 140 | 13.06 | 0.1899 | 0.4284 | 0.8293 | 0.0014 | 0.370 |
| 141 | 13.08 | 0.2196 | 0.6460 | 1.3118 | 0.0006 | 0.246 |
| 142 | 13.21 | 0.2556 | 0.6446 | 1.2758 | 0.0016 | 0.246 |
| 143 | 13.22 | 0.2883 | 0.6223 | 1.1920 | 0.0016 | 0.255 |
| 144 | 13.26 | 0.3539 | 0.8423 | 1.6512 | 0.0010 | 0.189 |
| 145 | 13.28 | 0.2183 | 0.4812 | 0.9257 | 0.0017 | 0.330 |
| 146 | 13.30 | 0.2180 | 0.5670 | 1.1317 | 0.0009 | 0.280 |
| 147 | 13.36 | 0.2341 | 0.5251 | 1.0175 | 0.0003 | 0.303 |
| 148 | 13.38 | 0.1953 | 0.4444 | 0.8649 | 0.0025 | 0.356 |
| 149 | 13.44 | 0.2481 | 0.5561 | 1.0775 | 0.0051 | 0.284 |
| 150 | 13.46 | 0.1820 | 0.4018 | 0.7734 | 0.0029 | 0.393 |
| 151 | 13.51 | 0.2029 | 0.4896 | 0.9634 | 0.0066 | 0.321 |
| 152 | 13.61 | 0.2883 | 0.6487 | 1.2594 | 0.0024 | 0.244 |
| 153 | 13.83 | 0.2373 | 0.5900 | 1.1608 | 0.0032 | 0.268 |
| 154 | 14.14 | 0.2895 | 0.6009 | 1.1463 | 0.0022 | 0.264 |
| 155 | 14.26 | 0.1908 | 0.4173 | 0.7997 | 0.0030 | 0.379 |
| 156 | 14.59 | 0.2200 | 0.4335 | 0.8166 | 0.0007 | 0.367 |
| 157 | 14.84 | 0.1832 | 0.3703 | 0.7014 | 0.0041 | 0.425 |
| 158 | 14.99 | 0.1452 | 0.2950 | 0.5584 | 0.0042 | 0.532 |
| 159 | 15.19 | 0.1779 | 0.3413 | 0.6398 | 0.0066 | 0.457 |
| 160 | 15.26 | 1.0715 | 1.9329 | 3.5742 | 0.0087 | 0.0820 |
| 161 | 15.29 | 0.1436 | 0.2779 | 0.5205 | 0.0030 | 0.566 |
| 162 | 15.31 | 0.1641 | 0.3100 | 0.5783 | 0.0047 | 0.506 |
| 163 | 15.41 | 0.3265 | 0.6850 | 1.3002 | 0.0010 | 0.232 |
| 164 | 16.04 | 0.2357 | 0.4371 | 0.8113 | 0.0041 | 0.361 |
| 165 | 16.08 | 0.0788 | 0.1528 | 0.2866 | 0.0647 | 0.732 |
| 166 | 16.42 | 0.1804 | 0.3587 | 0.6729 | 0.0070 | 0.435 |
| 167 | 16.45 | 0.0745 | 0.1394 | 0.2591 | 0.0293 | 0.944 |
| 168 | 16.59 | 0.0819 | 0.1648 | 0.3116 | 0.0295 | 0.819 |
| 169 | 16.71 | 0.2327 | 0.4468 | 0.8329 | 0.0045 | 0.353 |
| 170 | 16.94 | 0.0732 | 0.1374 | 0.2554 | 0.0170 | 1.03 |
| 171 | 16.99 | 0.2036 | 0.3905 | 0.7270 | 0.0033 | 0.404 |
| 172 | 17.02 | 0.0736 | 0.1343 | 0.2478 | 0.0371 | 0.929 |
| 173 | 17.08 | 0.0839 | 0.1484 | 0.2722 | 0.0191 | 0.950 |
| 174 | 17.32 | 0.2407 | 0.4528 | 0.8386 | 0.0042 | 0.348 |
| 175 | 17.50 | 0.1942 | 0.3657 | 0.6772 | 0.0037 | 0.431 |
| 176 | 18.18 | 0.2693 | 0.4980 | 0.9173 | 0.0015 | 0.319 |
| 177 | 18.48 | 0.2606 | 0.4932 | 0.9119 | 0.0022 | 0.321 |
| 178 | 18.69 | 0.3354 | 0.6375 | 1.1794 | 0.0013 | 0.249 |
| 179 | 19.15 | 0.3514 | 0.6604 | 1.2172 | 0.0004 | 0.241 |
| 180 | 20.25 | 0.2573 | 0.4472 | 0.8088 | 0.0004 | 0.356 |

Over the whole mesh at 300 K, with the branches numbered by frequency and the means weighted by heat capacity:

| Branch | Mean THz | Heat capacity (kJ/(m³ K)) | Mean speed (km/s) | Mean width (THz) | Particle conductivity (mW/(m K)) |
| --- | --- | --- | --- | --- | --- |
| 1 | 1.75 | 16.4 | 0.971 | 0.0508 | 50.1 |
| 2 | 1.86 | 16.8 | 1.159 | 0.0591 | 245.9 |
| 3 | 1.88 | 16.7 | 0.990 | 0.0489 | 321.0 |
| 4 | 1.92 | 16.7 | 1.003 | 0.0511 | 88.6 |
| 5 | 1.93 | 16.9 | 0.986 | 0.0549 | 471.2 |
| 6 | 1.98 | 16.9 | 0.877 | 0.0565 | 91.7 |
| 7 | 2.16 | 16.9 | 1.092 | 0.0509 | 38.4 |
| 8 | 2.22 | 16.9 | 1.152 | 0.0474 | 195.2 |
| 9 | 2.28 | 16.8 | 1.140 | 0.0862 | 36.1 |
| 10 | 2.31 | 16.8 | 1.048 | 0.0527 | 35.5 |
| 11 | 2.37 | 16.8 | 1.097 | 0.0920 | 37.7 |
| 12 | 2.41 | 16.8 | 1.012 | 0.0527 | 23.4 |
| 13 | 2.46 | 16.8 | 1.066 | 0.0614 | 25.0 |
| 14 | 2.51 | 16.8 | 0.882 | 0.0811 | 13.8 |
| 15 | 2.56 | 16.8 | 1.024 | 0.0714 | 66.3 |
| 16 | 2.62 | 16.8 | 0.794 | 0.0890 | 13.2 |
| 17 | 2.69 | 16.8 | 1.126 | 0.0907 | 35.1 |
| 18 | 2.72 | 16.8 | 1.018 | 0.1149 | 12.8 |
| 19 | 2.76 | 16.8 | 1.034 | 0.1414 | 10.5 |
| 20 | 2.82 | 16.8 | 1.023 | 0.0970 | 59.7 |
| 21 | 2.87 | 16.7 | 0.770 | 0.0748 | 11.2 |
| 22 | 2.91 | 16.7 | 0.894 | 0.0861 | 15.5 |
| 23 | 2.95 | 16.7 | 0.829 | 0.0977 | 13.9 |
| 24 | 3.00 | 16.7 | 0.728 | 0.0883 | 8.4 |
| 25 | 3.06 | 16.7 | 0.730 | 0.1035 | 9.0 |
| 26 | 3.09 | 16.7 | 0.547 | 0.1000 | 5.8 |
| 27 | 3.13 | 16.7 | 0.970 | 0.0858 | 23.4 |
| 28 | 3.17 | 16.7 | 0.828 | 0.1037 | 20.0 |
| 29 | 3.20 | 16.7 | 0.893 | 0.0961 | 14.8 |
| 30 | 3.23 | 16.7 | 0.821 | 0.0819 | 25.5 |
| 31 | 3.28 | 16.7 | 0.661 | 0.1226 | 6.2 |
| 32 | 3.31 | 16.6 | 0.576 | 0.1277 | 4.5 |
| 33 | 3.35 | 16.6 | 0.598 | 0.1196 | 6.5 |
| 34 | 3.40 | 16.6 | 0.796 | 0.1356 | 7.3 |
| 35 | 3.46 | 16.6 | 0.651 | 0.1102 | 14.2 |
| 36 | 3.50 | 16.6 | 0.701 | 0.1106 | 10.9 |
| 37 | 3.55 | 16.6 | 0.977 | 0.1391 | 16.3 |
| 38 | 3.60 | 16.6 | 0.842 | 0.1350 | 13.4 |
| 39 | 3.64 | 16.6 | 0.849 | 0.1597 | 8.0 |
| 40 | 3.68 | 16.6 | 0.953 | 0.1111 | 13.9 |
| 41 | 3.73 | 16.5 | 0.681 | 0.1623 | 11.3 |
| 42 | 3.76 | 16.5 | 0.898 | 0.1455 | 19.5 |
| 43 | 3.81 | 16.5 | 0.848 | 0.1370 | 13.3 |
| 44 | 3.85 | 16.5 | 0.785 | 0.1533 | 15.0 |
| 45 | 3.89 | 16.5 | 0.555 | 0.1353 | 5.2 |
| 46 | 3.93 | 16.5 | 0.704 | 0.1274 | 7.3 |
| 47 | 3.98 | 16.5 | 0.884 | 0.1818 | 13.1 |
| 48 | 4.07 | 16.5 | 0.812 | 0.1682 | 9.6 |
| 49 | 4.12 | 16.4 | 0.926 | 0.2175 | 5.5 |
| 50 | 4.18 | 16.4 | 0.800 | 0.1326 | 8.0 |
| 51 | 4.24 | 16.4 | 0.823 | 0.1857 | 32.4 |
| 52 | 4.32 | 16.4 | 0.872 | 0.1726 | 6.6 |
| 53 | 4.45 | 16.3 | 1.291 | 0.1547 | 13.1 |
| 54 | 4.49 | 16.3 | 0.881 | 0.1565 | 6.8 |
| 55 | 4.65 | 16.3 | 1.102 | 0.1459 | 11.5 |
| 56 | 4.72 | 16.3 | 0.849 | 0.2450 | 3.4 |
| 57 | 4.79 | 16.2 | 1.024 | 0.2384 | 7.3 |
| 58 | 4.84 | 16.2 | 1.010 | 0.1971 | 7.0 |
| 59 | 4.91 | 16.2 | 1.064 | 0.2095 | 8.8 |
| 60 | 4.96 | 16.2 | 1.315 | 0.2789 | 10.2 |
| 61 | 5.02 | 16.1 | 1.022 | 0.2221 | 5.6 |
| 62 | 5.08 | 16.1 | 1.171 | 0.2001 | 9.5 |
| 63 | 5.13 | 16.1 | 1.336 | 0.2082 | 10.3 |
| 64 | 5.21 | 16.1 | 1.179 | 0.1871 | 11.4 |
| 65 | 5.30 | 16.1 | 1.205 | 0.2452 | 8.7 |
| 66 | 5.38 | 16.0 | 1.505 | 0.1613 | 18.0 |
| 67 | 5.45 | 16.0 | 1.514 | 0.2120 | 14.4 |
| 68 | 5.53 | 16.0 | 1.308 | 0.2333 | 10.1 |
| 69 | 5.68 | 15.9 | 1.216 | 0.3756 | 4.9 |
| 70 | 5.73 | 15.9 | 1.401 | 0.4569 | 7.2 |
| 71 | 5.79 | 15.9 | 1.405 | 0.4744 | 8.1 |
| 72 | 5.87 | 15.8 | 1.230 | 0.4466 | 7.4 |
| 73 | 5.96 | 15.8 | 1.429 | 0.3929 | 11.2 |
| 74 | 6.03 | 15.8 | 0.941 | 0.2881 | 5.7 |
| 75 | 6.09 | 15.8 | 1.239 | 0.5520 | 7.3 |
| 76 | 6.15 | 15.7 | 0.901 | 0.4705 | 4.1 |
| 77 | 6.22 | 15.7 | 1.251 | 0.5103 | 5.1 |
| 78 | 6.31 | 15.7 | 1.225 | 0.4383 | 5.9 |
| 79 | 6.35 | 15.6 | 1.071 | 0.4884 | 4.6 |
| 80 | 6.45 | 15.6 | 1.331 | 0.4781 | 6.1 |
| 81 | 6.51 | 15.6 | 1.264 | 0.5807 | 4.3 |
| 82 | 6.62 | 15.5 | 1.201 | 0.7759 | 2.7 |
| 83 | 6.74 | 15.5 | 1.304 | 0.6680 | 4.9 |
| 84 | 6.83 | 15.4 | 1.038 | 0.6869 | 2.7 |
| 85 | 6.91 | 15.4 | 0.959 | 0.5776 | 2.1 |
| 86 | 6.96 | 15.4 | 1.170 | 0.6581 | 2.4 |
| 87 | 7.03 | 15.4 | 1.006 | 0.5791 | 2.4 |
| 88 | 7.07 | 15.3 | 1.455 | 0.5578 | 4.8 |
| 89 | 7.16 | 15.3 | 0.942 | 0.5396 | 2.0 |
| 90 | 7.20 | 15.3 | 1.063 | 0.5541 | 3.0 |
| 91 | 7.27 | 15.2 | 0.965 | 0.5429 | 2.4 |
| 92 | 7.34 | 15.2 | 0.713 | 0.4828 | 1.1 |
| 93 | 7.43 | 15.2 | 1.166 | 0.5244 | 3.3 |
| 94 | 7.50 | 15.1 | 1.056 | 0.4865 | 2.5 |
| 95 | 7.57 | 15.1 | 0.956 | 0.4346 | 2.0 |
| 96 | 7.64 | 15.1 | 0.791 | 0.4655 | 1.5 |
| 97 | 7.74 | 15.0 | 1.098 | 0.4693 | 3.1 |
| 98 | 7.82 | 15.0 | 1.128 | 0.4616 | 2.8 |
| 99 | 7.89 | 14.9 | 1.367 | 0.4244 | 4.3 |
| 100 | 7.98 | 14.9 | 1.300 | 0.4086 | 4.4 |
| 101 | 8.12 | 14.8 | 1.116 | 0.4400 | 2.5 |
| 102 | 8.17 | 14.8 | 1.022 | 0.3572 | 3.0 |
| 103 | 8.24 | 14.8 | 1.385 | 0.4921 | 5.2 |
| 104 | 8.33 | 14.7 | 1.172 | 0.4263 | 5.6 |
| 105 | 8.40 | 14.7 | 0.989 | 0.4757 | 2.5 |
| 106 | 8.49 | 14.6 | 1.101 | 0.4453 | 5.4 |
| 107 | 8.59 | 14.6 | 1.088 | 0.4457 | 3.4 |
| 108 | 8.67 | 14.6 | 1.209 | 0.4528 | 3.7 |
| 109 | 8.77 | 14.5 | 0.998 | 0.5103 | 2.7 |
| 110 | 8.86 | 14.4 | 1.052 | 0.5128 | 4.6 |
| 111 | 8.95 | 14.4 | 1.172 | 0.4723 | 3.7 |
| 112 | 9.05 | 14.3 | 1.322 | 0.6038 | 3.0 |
| 113 | 9.14 | 14.3 | 1.507 | 0.6749 | 3.7 |
| 114 | 9.26 | 14.2 | 1.404 | 0.6800 | 3.0 |
| 115 | 9.38 | 14.2 | 1.984 | 0.6760 | 5.4 |
| 116 | 9.46 | 14.1 | 1.719 | 0.5459 | 6.5 |
| 117 | 9.56 | 14.1 | 1.888 | 0.6424 | 5.6 |
| 118 | 9.63 | 14.0 | 1.394 | 0.6839 | 3.1 |
| 119 | 9.75 | 14.0 | 1.591 | 0.7025 | 3.5 |
| 120 | 9.80 | 13.9 | 1.474 | 0.6448 | 3.0 |
| 121 | 9.90 | 13.9 | 1.714 | 0.7268 | 5.4 |
| 122 | 10.01 | 13.8 | 1.963 | 0.7385 | 5.5 |
| 123 | 10.09 | 13.8 | 1.520 | 0.7816 | 3.8 |
| 124 | 10.23 | 13.7 | 1.787 | 0.8163 | 5.7 |
| 125 | 10.33 | 13.6 | 1.694 | 0.8491 | 3.4 |
| 126 | 10.39 | 13.6 | 1.605 | 0.7656 | 4.6 |
| 127 | 10.61 | 13.5 | 1.527 | 0.8433 | 3.3 |
| 128 | 10.67 | 13.4 | 1.404 | 0.8168 | 2.1 |
| 129 | 10.81 | 13.3 | 1.660 | 0.8638 | 3.5 |
| 130 | 11.00 | 13.2 | 1.458 | 0.6262 | 3.8 |
| 131 | 11.09 | 13.2 | 1.626 | 0.6924 | 3.4 |
| 132 | 11.32 | 13.1 | 1.758 | 0.7066 | 3.7 |
| 133 | 11.57 | 12.9 | 1.571 | 0.5047 | 8.8 |
| 134 | 11.74 | 12.8 | 1.715 | 0.5234 | 8.8 |
| 135 | 11.81 | 12.8 | 1.670 | 0.5360 | 6.0 |
| 136 | 11.96 | 12.7 | 1.658 | 0.4649 | 8.7 |
| 137 | 12.12 | 12.6 | 1.459 | 0.5595 | 3.3 |
| 138 | 12.29 | 12.5 | 1.729 | 0.4762 | 10.9 |
| 139 | 12.50 | 12.3 | 1.409 | 0.4871 | 4.8 |
| 140 | 12.63 | 12.3 | 1.209 | 0.4901 | 3.6 |
| 141 | 12.72 | 12.2 | 1.519 | 0.4331 | 6.0 |
| 142 | 12.89 | 12.1 | 1.298 | 0.4425 | 5.2 |
| 143 | 13.06 | 12.0 | 1.023 | 0.5267 | 2.3 |
| 144 | 13.30 | 11.8 | 0.738 | 0.5994 | 0.9 |
| 145 | 13.43 | 11.8 | 0.714 | 0.5774 | 0.7 |
| 146 | 13.51 | 11.7 | 0.464 | 0.5940 | 0.3 |
| 147 | 13.64 | 11.6 | 0.669 | 0.5567 | 0.7 |
| 148 | 13.74 | 11.6 | 0.747 | 1.2511 | 0.5 |
| 149 | 13.86 | 11.5 | 0.637 | 0.5324 | 0.7 |
| 150 | 14.04 | 11.4 | 0.703 | 0.5217 | 0.8 |
| 151 | 14.23 | 11.3 | 0.851 | 0.4466 | 1.5 |
| 152 | 14.41 | 11.1 | 0.691 | 0.4762 | 0.8 |
| 153 | 14.59 | 11.0 | 0.927 | 0.4196 | 1.5 |
| 154 | 14.80 | 10.9 | 0.819 | 0.3843 | 1.3 |
| 155 | 14.88 | 10.8 | 0.597 | 0.3728 | 0.6 |
| 156 | 14.95 | 10.8 | 0.755 | 0.3679 | 1.1 |
| 157 | 15.02 | 10.8 | 0.881 | 0.3815 | 1.4 |
| 158 | 15.12 | 10.7 | 0.750 | 0.3520 | 1.2 |
| 159 | 15.20 | 10.6 | 0.838 | 0.3956 | 1.2 |
| 160 | 15.35 | 10.6 | 0.792 | 0.3939 | 1.2 |
| 161 | 15.52 | 10.4 | 0.742 | 0.4233 | 0.9 |
| 162 | 15.65 | 10.4 | 0.657 | 0.3983 | 0.8 |
| 163 | 15.86 | 10.2 | 0.519 | 0.4046 | 0.5 |
| 164 | 16.00 | 10.1 | 0.652 | 0.3882 | 0.9 |
| 165 | 16.15 | 10.0 | 0.461 | 0.3617 | 0.5 |
| 166 | 16.24 | 10.0 | 0.524 | 0.4235 | 0.5 |
| 167 | 16.31 | 9.9 | 0.588 | 0.3533 | 0.6 |
| 168 | 16.38 | 9.9 | 0.618 | 0.3151 | 0.9 |
| 169 | 16.45 | 9.9 | 0.708 | 0.4161 | 0.8 |
| 170 | 16.53 | 9.8 | 0.638 | 0.4274 | 0.7 |
| 171 | 16.60 | 9.8 | 0.788 | 0.4028 | 1.2 |
| 172 | 16.69 | 9.7 | 0.696 | 0.4162 | 0.8 |
| 173 | 16.78 | 9.7 | 0.550 | 0.3393 | 0.7 |
| 174 | 16.95 | 9.5 | 0.670 | 0.3687 | 1.0 |
| 175 | 17.09 | 9.5 | 0.797 | 0.4271 | 0.9 |
| 176 | 17.20 | 9.4 | 0.991 | 0.3399 | 2.1 |
| 177 | 17.62 | 9.1 | 1.489 | 0.3404 | 3.8 |
| 178 | 17.79 | 9.0 | 1.491 | 0.3628 | 3.7 |
| 179 | 18.01 | 8.9 | 1.822 | 0.4228 | 4.5 |
| 180 | 18.52 | 8.6 | 2.456 | 0.3066 | 11.1 |

The heat capacity comes to 2.59 MJ/(m³ K), and the last column to 2.81 W/(m K). The mean mode moves at 1.08 km/s and has a width of 0.35 THz, against a mean spacing between branches of 20.15/180 = 0.11 THz. Weighted by the particle conductivity, the median speed is 2.33 km/s, the median lifetime 11 ps and the median mean free path 23 nm.

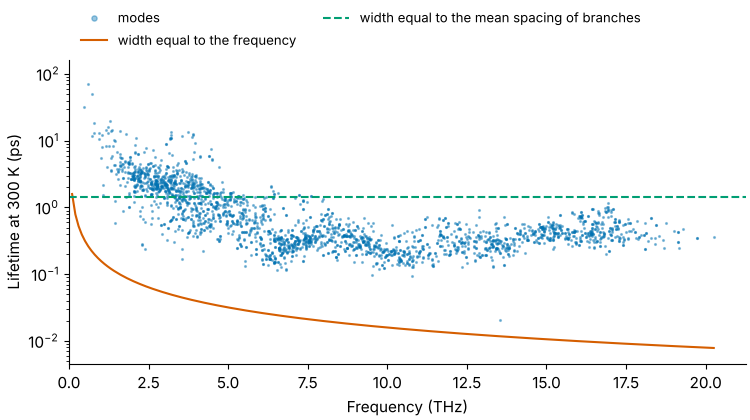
The lifetimes at 300 K of 2,500 modes of S67, picked at random from the mesh's distinct wave vectors. Modes below the dashed line overlap their neighbours, as do some above it where branches crowd. Below the solid line a mode would hardly oscillate, and none of those drawn lies there.

#### The conductivity

Conductivities are in W/(m K). x, y and z are the Cartesian axes in which the conventional cell's unit vectors are a = (1.000, 0.000, 0.000), b = (0.000, 1.000, 0.000), c = (0.000, 0.000, 1.000).

| T (K) | xx | yy | zz | yz | xz | xy | Mean as particles | Mean between branches | Mean in total | Width ÷ frequency, capped at 100%, mean by heat capacity |
| --- | --- | --- | --- | --- | --- | --- | --- | --- | --- | --- |
| 50 | 18.965 | 18.379 | 56.679 | 0.000 | −0.002 | 0.000 | 31.257 | 0.085 | 31.341 | 0.3% |
| 100 | 7.506 | 7.354 | 16.985 | 0.000 | 0.000 | 0.000 | 10.311 | 0.304 | 10.615 | 1.2% |
| 150 | 5.007 | 4.998 | 9.588 | 0.000 | 0.000 | 0.000 | 6.049 | 0.482 | 6.531 | 2.1% |
| 200 | 3.977 | 3.998 | 6.794 | 0.000 | 0.000 | 0.000 | 4.331 | 0.592 | 4.923 | 3.0% |
| 300 | 2.985 | 3.034 | 4.504 | 0.000 | 0.000 | 0.000 | 2.808 | 0.700 | 3.508 | 4.6% |
| 400 | 2.464 | 2.531 | 3.510 | 0.000 | 0.000 | 0.000 | 2.092 | 0.742 | 2.835 | 6.2% |
| 500 | 2.133 | 2.211 | 2.950 | 0.000 | 0.000 | 0.000 | 1.671 | 0.760 | 2.431 | 7.7% |
| 600 | 1.903 | 1.988 | 2.587 | 0.000 | 0.000 | 0.000 | 1.392 | 0.767 | 2.159 | 9.3% |
| 750 | 1.664 | 1.754 | 2.230 | 0.000 | 0.000 | 0.000 | 1.114 | 0.769 | 1.883 | 11.6% |
| 900 | 1.498 | 1.590 | 1.993 | 0.000 | 0.000 | 0.000 | 0.928 | 0.765 | 1.694 | 13.9% |

At 300 K the principal values are 2.99, 3.03 and 4.50, and the terms between branches give 20% of the mean. From 300 to 600 K the mean goes as T to the power −0.70, where particles with a classical heat capacity would give −1. The value at 50 K hangs on few modes, and is the least sure.

With the heat capacity C, the mean conductivity gives the diffusivity κ/C, which sets how fast a change of temperature spreads, and the effusivity √(κC), which sets how much heat a surface takes up.

| T (K) | κ (W/(m K)) | C (MJ/(m³ K)) | Diffusivity (mm²/s) | Effusivity (W √s/(m² K)) |
| --- | --- | --- | --- | --- |
| 100 | 10.6 | 1.31 | 8.08 | 3730 |
| 300 | 3.51 | 2.59 | 1.35 | 3010 |
| 600 | 2.16 | 2.93 | 0.737 | 2510 |

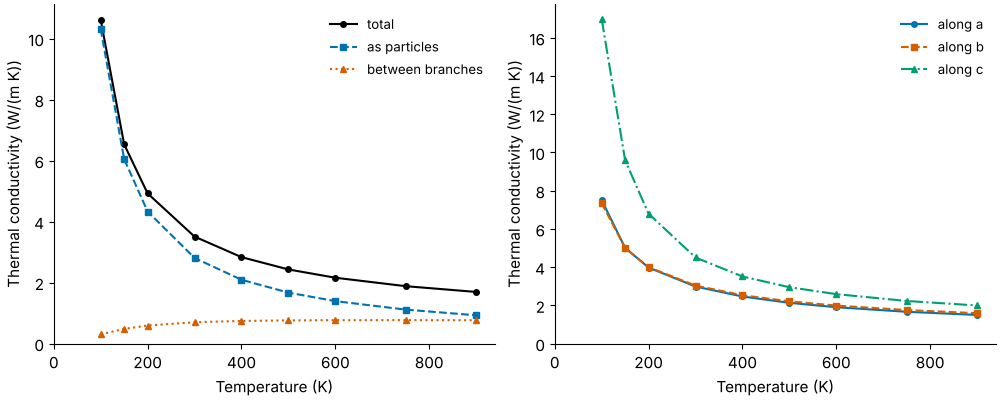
The lattice's thermal conductivity of S67, from the first run (on a mesh, with Lorentzian lines), as the mean over directions with its two parts (left), and in total along the conventional cell's axes (right).

#### Which phonons carry it

| Frequency (THz) | Particle conductivity at 300 K (mW/(m K)) |
| --- | --- |
| 0.00 to 1.02 | 1198.4 |
| 1.02 to 2.05 | 426.2 |
| 2.05 to 3.07 | 367.1 |
| 3.07 to 4.10 | 259.0 |
| 4.10 to 5.12 | 104.7 |
| 5.12 to 6.14 | 137.6 |
| 6.14 to 7.17 | 29.4 |
| 7.17 to 8.19 | 42.3 |
| 8.19 to 9.22 | 47.1 |
| 9.22 to 10.24 | 34.9 |
| 10.24 to 11.26 | 48.3 |
| 11.26 to 12.29 | 38.7 |
| 12.29 to 13.31 | 21.7 |
| 13.31 to 14.34 | 4.8 |
| 14.34 to 15.36 | 10.0 |
| 15.36 to 16.39 | 6.8 |
| 16.39 to 17.41 | 9.2 |
| 17.41 to 18.43 | 16.9 |
| 18.43 to 19.46 | 4.5 |
| 19.46 to 20.48 | 0.3 |

| Mean free path up to (nm) | Share of the particle conductivity |
| --- | --- |
| 0.24 | 0.5% |
| 0.48 | 3.3% |
| 0.96 | 9.4% |
| 1.9 | 17.2% |
| 3.9 | 29.5% |
| 7.7 | 38.9% |
| 15 | 45.8% |
| 31 | 54.1% |
| 62 | 56.9% |
| 124 | 58.7% |
| 247 | 62.0% |
| 495 | 67.7% |

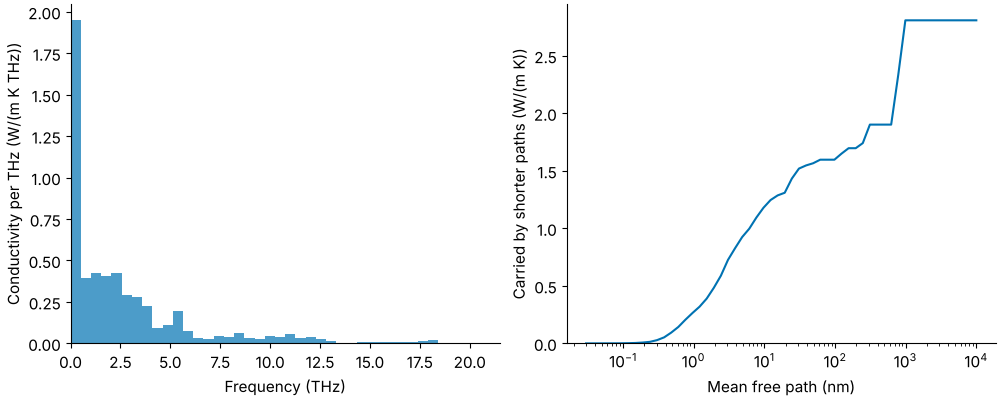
Which phonons of S67 carry the particle part of the conductivity at 300 K, by frequency (left) and accumulated over mean free path (right). Half of it comes from under 1.5 THz, and half from paths shorter than 23 nm.

Walls a distance L apart add a rate of about v/L to each mode. This is the mean conductivity with them, taking the terms between branches as unchanged, beside that of an isotopically pure crystal.

| T (K) | Large crystal | L = 10 nm | L = 30 nm | L = 100 nm | L = 1,000 nm | No isotopes |
| --- | --- | --- | --- | --- | --- | --- |
| 100 | 10.6 | 1.95 | 3.03 | 4.31 | 6.82 | 11.0 |
| 300 | 3.51 | 1.79 | 2.09 | 2.39 | 3.05 | 3.54 |
| 600 | 2.16 | 1.44 | 1.57 | 1.72 | 2.03 | 2.17 |

#### Convergence

At 300 K, as means over directions in W/(m K):

| Run | Wave vectors | Range of the constants (Å) | As particles | Between branches | Total |
| --- | --- | --- | --- | --- | --- |
| Main | 105 | 5.33 | 2.808 | 0.700 | 3.508 |
| Coarser mesh | 30 | 5.33 | 1.443 | 0.738 | 2.181 |
| Coarser mesh and shorter range | 30 | 4.40 | 1.413 | 0.736 | 2.150 |

The runs' differences give an error bar on the mean at 300 K. Where the finer mesh gives more, what a mesh misses is taken to go as its spacing.

| Source | Arithmetic | Change (W/(m K)) |
| --- | --- | --- |
| Mesh, carried on to an endless one | (3.508 − 2.181)/(∛(105/30) − 1) | 2.560 |
| Range of the constants | 2.150 − 2.181 | −0.031 |

The root of the sum of their squares is 2.560 W/(m K).

A finite mesh misses the longest sound waves, and relaxation times treat collisions that keep the crystal momentum as if they resisted the flow. Both tend to make the value too low, and leaving out four-phonon scattering and defects makes it too high.

### The polymorph's values

At 300 K the mean is 4 ± 3 W/(m K). That bar is the mean's alone, and covers the mesh and the range of the third-order constants, but those constants weren't tested against DFT for S67. It doesn't cover the harmonic supercell's size, four-phonon scattering, the shift of frequencies with temperature or defects, which may matter more.

At 300 K S67 conducts 2.99, 3.03 and 4.50 W/(m K) along its conventional axes a, b and c. Half of its particle part comes from mean free paths under 23 nm, and grains of 30 nm would bring the mean down to 2.09 W/(m K).

Along the cell's longest repeat S67 conducts 4.50 W/(m K) at 300 K on the main mesh, and 0.624 on the coarser one. The main mesh is fine along that line and coarse across it, which can overstate the sound waves that run that way. So that value and the anisotropy aren't converged. In S67 a coarser mesh changes the value at 300 K by −38%, so it isn't converged to better than that. In S67 a single mode and its images carry 15% of the particle part, which a finer mesh may change. With the force constants interpolated between the supercell's own wave vectors, S67 has imaginary modes down to 0.56i THz, which are left out of any sum that meets them. At Γ, where nothing is interpolated, the lowest is 0.56i THz. So the structure may distort when cold, and values that hang on the lowest modes are unsure. In S67 44% of the rms force at 600 K isn't harmonic, so its values at that temperature and above are rough. No separate long-range electric term is added to the phonons, so the splitting of longitudinal from transverse optical modes is missing at Γ and rough near it. The values are for a perfect crystal, and assume that the phase survives at each temperature.

## Powder patterns and thermal motion of polymorph S67

DFT here is VASP in r²SCAN+rVV10.

The phonons here are calculated in the learned interatomic potential that was used for the structure search.

A powder pattern is how a laboratory would recognise the phase. The lines' places follow from the cell by Bragg's law, λ = 2d sin θ, and their strengths from the structure factor F = Σ f·exp(−2π² g·U·g)·exp(2πi g·r), summed over the atoms. Here g is the reciprocal vector of length 1/d, r an atom's place, U its tensor of mean square displacements, and f its scattering strength. For X-rays f starts at the atomic number and falls with sin θ/λ, and for neutrons it's a fixed length, which doesn't grow with the atomic number. Both come from standard tables for neutral, natural atoms. The wavelength is set to λ = 1.5406 Å (copper Kα₁) throughout.

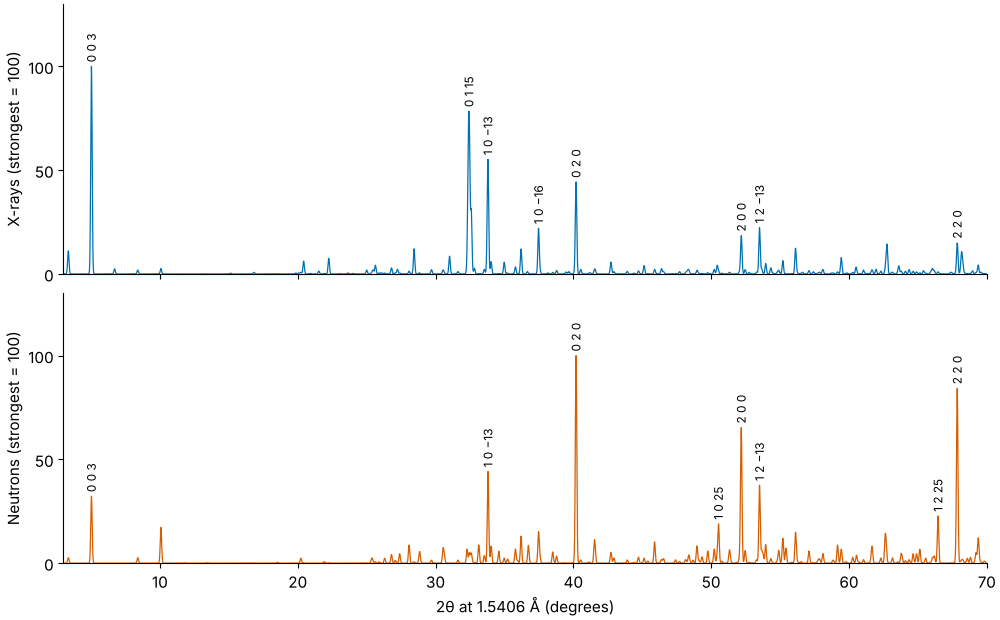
The calculated powder pattern of S67, for X-rays (top) and neutrons (bottom). Lines are given a full width of 0.12°, and some strong peaks are labelled, in the conventional cell of S67, by the reflection that adds the most at their top.

### Polymorph S67

DFT's static cell, in Pm, has a = 3.487, b = 4.454 and c = 52.498 Å, with α = 90.0°, β = 90.0° and γ = 90.0°. The thermal strain comes from the learned potential's phonons in twelve strained cells. To first order it is the elastic compliance times Σ E·γ/V, where E is a mode's energy with its zero-point part, γ its Grüneisen tensor and V the volume. At 300 K that gives 0.46%, 0.66% and 0.27% along a, b and c. The cell then has a = 3.503, b = 4.483 and c = 52.640 Å, with α = 90.0°, β = 90.0° and γ = 90.0°, which is 1.4% larger in volume. The fractional coordinates are left as DFT's.

#### Thermal motion

An atom of mass m has U = Σ E·e·e*/(m·ω²), averaged over the mesh's wave vectors and summed over the branches, where E is a mode's energy with its zero-point part and e the atom's part of its eigenvector. These come from the learned potential's harmonic phonons, on a mesh of 18×14×2. A finite mesh misses a little of the longest waves' motion. At 300 K the distinct sites have the following, in Å², with B = 8π²U for the mean.

| Element and Wyckoff letter | x | y | z | Least U | Middle | Greatest | Mean U | B |
| --- | --- | --- | --- | --- | --- | --- | --- | --- |
| O a | 0.7916 | 0.0000 | 0.4923 | 0.0052 | 0.0085 | 0.0093 | 0.0077 | 0.61 |
| O b | 0.2924 | 0.5000 | 0.1203 | 0.0064 | 0.0102 | 0.0144 | 0.0103 | 0.82 |
| O a | 0.7921 | 0.0000 | 0.5562 | 0.0052 | 0.0086 | 0.0087 | 0.0075 | 0.59 |
| O b | 0.7920 | 0.5000 | 0.1938 | 0.0051 | 0.0085 | 0.0105 | 0.0081 | 0.64 |
| O a | 0.2946 | 0.0000 | 0.6278 | 0.0054 | 0.0060 | 0.0075 | 0.0063 | 0.50 |
| O b | 0.2913 | 0.5000 | 0.2670 | 0.0051 | 0.0089 | 0.0126 | 0.0089 | 0.70 |
| O a | 0.7911 | 0.0000 | 0.3639 | 0.0057 | 0.0059 | 0.0095 | 0.0070 | 0.55 |
| O b | 0.2911 | 0.5000 | 0.3792 | 0.0059 | 0.0073 | 0.0086 | 0.0073 | 0.58 |
| O a | 0.2910 | 0.0000 | 0.4200 | 0.0051 | 0.0097 | 0.0136 | 0.0095 | 0.75 |
| O b | 0.7957 | 0.5000 | 0.0304 | 0.0057 | 0.0070 | 0.0075 | 0.0068 | 0.53 |
| O a | 0.7959 | 0.0000 | 0.8117 | 0.0053 | 0.0087 | 0.0091 | 0.0077 | 0.61 |
| O b | 0.2915 | 0.5000 | 0.4628 | 0.0058 | 0.0079 | 0.0094 | 0.0077 | 0.61 |
| O a | 0.7960 | 0.0000 | 0.8746 | 0.0056 | 0.0079 | 0.0090 | 0.0075 | 0.59 |
| O b | 0.2918 | 0.5000 | 0.5252 | 0.0057 | 0.0083 | 0.0096 | 0.0079 | 0.62 |
| O a | 0.7959 | 0.0000 | 0.9582 | 0.0057 | 0.0070 | 0.0074 | 0.0067 | 0.53 |
| O b | 0.2925 | 0.5000 | 0.5875 | 0.0057 | 0.0059 | 0.0100 | 0.0072 | 0.57 |
| O a | 0.7954 | 0.0000 | 0.6833 | 0.0054 | 0.0056 | 0.0077 | 0.0062 | 0.49 |
| O b | 0.7946 | 0.5000 | 0.6435 | 0.0052 | 0.0054 | 0.0074 | 0.0060 | 0.47 |
| O a | 0.2955 | 0.0000 | 0.7397 | 0.0050 | 0.0090 | 0.0126 | 0.0089 | 0.70 |
| O b | 0.7913 | 0.5000 | 0.3227 | 0.0053 | 0.0056 | 0.0086 | 0.0065 | 0.52 |
| O a | 0.2921 | 0.0000 | 0.1629 | 0.0061 | 0.0080 | 0.0095 | 0.0079 | 0.62 |
| O b | 0.2958 | 0.5000 | 0.7834 | 0.0056 | 0.0079 | 0.0089 | 0.0075 | 0.59 |
| O a | 0.2919 | 0.0000 | 0.2242 | 0.0060 | 0.0075 | 0.0093 | 0.0076 | 0.60 |
| O b | 0.2960 | 0.5000 | 0.8462 | 0.0053 | 0.0087 | 0.0091 | 0.0077 | 0.61 |
| O a | 0.2912 | 0.0000 | 0.3073 | 0.0057 | 0.0069 | 0.0075 | 0.0067 | 0.53 |
| O b | 0.7961 | 0.5000 | 0.9181 | 0.0050 | 0.0091 | 0.0127 | 0.0089 | 0.70 |
| O a | 0.2956 | 0.0000 | 0.0150 | 0.0055 | 0.0056 | 0.0085 | 0.0065 | 0.52 |
| O b | 0.2959 | 0.5000 | 0.9738 | 0.0053 | 0.0055 | 0.0085 | 0.0064 | 0.51 |
| O a | 0.7955 | 0.0000 | 0.0716 | 0.0060 | 0.0096 | 0.0115 | 0.0090 | 0.71 |
| O b | 0.2955 | 0.5000 | 0.7000 | 0.0056 | 0.0068 | 0.0073 | 0.0066 | 0.52 |
| Mg b | 0.2913 | 0.5000 | 0.3050 | 0.0049 | 0.0052 | 0.0094 | 0.0065 | 0.51 |
| Mg a | 0.7946 | 0.0000 | 0.6455 | 0.0052 | 0.0052 | 0.0084 | 0.0063 | 0.49 |
| Mg b | 0.2946 | 0.5000 | 0.6257 | 0.0052 | 0.0053 | 0.0082 | 0.0062 | 0.49 |
| Mg a | 0.2955 | 0.0000 | 0.7017 | 0.0050 | 0.0051 | 0.0089 | 0.0063 | 0.50 |
| Mg b | 0.7959 | 0.5000 | 0.9560 | 0.0049 | 0.0051 | 0.0095 | 0.0065 | 0.51 |
| Mg a | 0.7956 | 0.0000 | 0.0332 | 0.0050 | 0.0054 | 0.0091 | 0.0065 | 0.51 |
| Zn a | 0.2911 | 0.0000 | 0.3823 | 0.0053 | 0.0054 | 0.0102 | 0.0070 | 0.55 |
| Zn b | 0.2957 | 0.5000 | 0.0111 | 0.0048 | 0.0062 | 0.0093 | 0.0068 | 0.53 |
| Zn a | 0.2959 | 0.0000 | 0.9775 | 0.0050 | 0.0062 | 0.0088 | 0.0066 | 0.52 |
| Zn b | 0.7911 | 0.5000 | 0.3601 | 0.0050 | 0.0064 | 0.0094 | 0.0069 | 0.55 |
| Zn a | 0.7912 | 0.0000 | 0.3263 | 0.0050 | 0.0061 | 0.0091 | 0.0068 | 0.53 |
| Zn b | 0.7956 | 0.5000 | 0.6809 | 0.0047 | 0.0061 | 0.0086 | 0.0065 | 0.51 |
| Cd a | 0.2915 | 0.0000 | 0.4622 | 0.0047 | 0.0053 | 0.0082 | 0.0061 | 0.48 |
| Cd b | 0.2922 | 0.5000 | 0.1625 | 0.0047 | 0.0057 | 0.0088 | 0.0064 | 0.51 |
| Cd a | 0.2918 | 0.0000 | 0.5243 | 0.0045 | 0.0065 | 0.0073 | 0.0061 | 0.48 |
| Cd b | 0.2918 | 0.5000 | 0.2247 | 0.0047 | 0.0054 | 0.0084 | 0.0062 | 0.49 |
| Cd a | 0.2920 | 0.0000 | 0.5859 | 0.0046 | 0.0054 | 0.0096 | 0.0065 | 0.52 |
| Cd a | 0.2958 | 0.0000 | 0.7819 | 0.0045 | 0.0053 | 0.0081 | 0.0060 | 0.47 |
| Cd b | 0.7916 | 0.5000 | 0.4931 | 0.0041 | 0.0069 | 0.0070 | 0.0060 | 0.48 |
| Cd a | 0.2960 | 0.0000 | 0.8448 | 0.0042 | 0.0067 | 0.0070 | 0.0060 | 0.47 |
| Cd b | 0.7921 | 0.5000 | 0.5575 | 0.0040 | 0.0069 | 0.0075 | 0.0062 | 0.49 |
| Cd b | 0.7959 | 0.5000 | 0.8131 | 0.0042 | 0.0067 | 0.0071 | 0.0060 | 0.48 |
| Cd a | 0.7920 | 0.0000 | 0.1935 | 0.0041 | 0.0067 | 0.0068 | 0.0058 | 0.46 |
| Cd b | 0.7960 | 0.5000 | 0.8759 | 0.0046 | 0.0053 | 0.0081 | 0.0060 | 0.47 |
| Ba b | 0.2952 | 0.5000 | 0.0710 | 0.0057 | 0.0061 | 0.0112 | 0.0076 | 0.60 |
| Ba a | 0.2962 | 0.0000 | 0.9162 | 0.0061 | 0.0067 | 0.0092 | 0.0073 | 0.58 |
| Ba b | 0.7911 | 0.5000 | 0.4208 | 0.0062 | 0.0068 | 0.0094 | 0.0074 | 0.59 |
| Ba a | 0.7929 | 0.0000 | 0.1222 | 0.0061 | 0.0066 | 0.0092 | 0.0073 | 0.58 |
| Ba a | 0.7915 | 0.0000 | 0.2652 | 0.0060 | 0.0065 | 0.0091 | 0.0072 | 0.57 |
| Ba b | 0.7958 | 0.5000 | 0.7418 | 0.0061 | 0.0065 | 0.0092 | 0.0073 | 0.57 |

| T (K) | Mean U of O | Mean U of Mg | Mean U of Zn | Mean U of Cd | Mean U of Ba |
| --- | --- | --- | --- | --- | --- |
| 0 | 0.0035 | 0.0026 | 0.0018 | 0.0013 | 0.0013 |
| 100 | 0.0041 | 0.0032 | 0.0027 | 0.0023 | 0.0027 |
| 200 | 0.0056 | 0.0047 | 0.0047 | 0.0042 | 0.0050 |
| 300 | 0.0075 | 0.0064 | 0.0068 | 0.0061 | 0.0074 |
| 400 | 0.0096 | 0.0082 | 0.0089 | 0.0081 | 0.0098 |
| 600 | 0.0139 | 0.0120 | 0.0132 | 0.0120 | 0.0146 |
| 900 | 0.0205 | 0.0177 | 0.0197 | 0.0180 | 0.0218 |

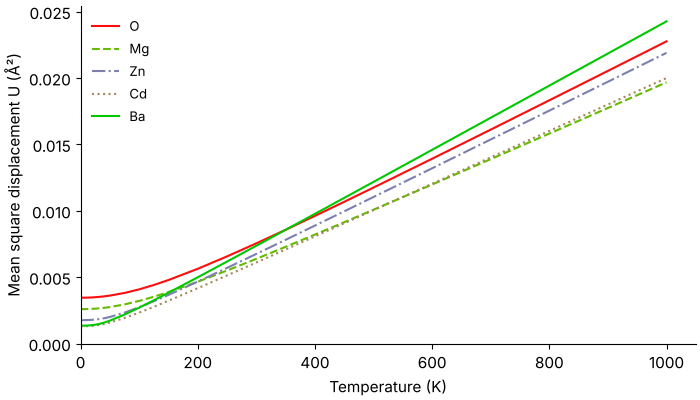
The harmonic mean square displacement along one direction in S67, averaged over directions and over each element's atoms. What remains at 0 K is zero-point motion.

#### The strongest X-ray line, worked through

For 0 0 3, d = 17.5466 Å, so 2θ = 5.03° and sin θ/λ = 0.0285 per Å. Each element's sum is over its atoms in the calculated cell of 60, and holds their phases and thermal factors.

| Element | f (electrons) | Sum, real part | Imaginary part |
| --- | --- | --- | --- |
| O | 7.93 | 1.618 | −0.723 |
| Mg | 11.82 | 4.773 | −1.133 |
| Zn | 29.79 | 5.321 | 1.210 |
| Cd | 47.69 | −8.559 | −2.573 |
| Ba | 55.41 | −0.086 | 1.742 |

Adding f times each sum gives |F| = 185.4 electrons. The line's strength is |F|² times the number of equivalent reflections, 2, times the Lorentz and polarisation factor (1 + cos²2θ)/(sin²θ·cos θ) = 1034.8. Neutrons have the same form without the factor 1 + cos²2θ.

#### Lines

From 2θ = 3.1° to 70°, 199 distinct reflections reach 1% of the strongest for X-rays or for neutrons. These are the 150 strongest. Reflections that overlap are listed apart.

| h k l | d (Å) | 2θ (°) | Equivalents | X-ray F (electrons) | X-ray strength (strongest = 100) | Neutron F (fm) | Neutron strength (strongest = 100) |
| --- | --- | --- | --- | --- | --- | --- | --- |
| 0 0 2 | 26.3199 | 3.35 | 2 | 41.2 | 11.1 | 4.6 | 2.7 |
| 0 0 3 | 17.5466 | 5.03 | 2 | 185.4 | 100.0 | 24.2 | 33.0 |
| 0 0 4 | 13.1600 | 6.71 | 2 | 39.2 | 2.5 | 1.8 | 0.1 |
| 0 0 5 | 10.5280 | 8.39 | 2 | 42.4 | 1.9 | 11.5 | 2.7 |
| 0 0 6 | 8.7733 | 10.07 | 2 | 60.6 | 2.7 | 35.3 | 17.6 |
| 0 0 12 | 4.3867 | 20.23 | 2 | 67.9 | 0.8 | 26.0 | 2.4 |
| 0 1 3 | 4.3436 | 20.43 | 4 | 134.5 | 6.2 | 4.5 | 0.1 |
| 0 1 6 | 3.9921 | 22.25 | 4 | 162.1 | 7.5 | 6.0 | 0.2 |
| 0 1 9 | 3.5581 | 25.01 | 4 | 91.2 | 1.9 | 2.2 | 0.0 |
| 0 0 15 | 3.5093 | 25.36 | 2 | 70.1 | 0.5 | 26.0 | 1.6 |
| 1 0 −2 | 3.4721 | 25.64 | 2 | 139.1 | 2.1 | 12.3 | 0.3 |
| 1 0 2 | 3.4720 | 25.64 | 2 | 142.0 | 2.1 | 12.2 | 0.3 |
| 1 0 −5 | 3.3236 | 26.80 | 2 | 122.1 | 1.4 | 31.5 | 2.1 |
| 1 0 5 | 3.3235 | 26.80 | 2 | 122.9 | 1.5 | 32.4 | 2.2 |
| 0 1 11 | 3.2717 | 27.24 | 4 | 109.6 | 2.2 | 4.4 | 0.1 |
| 1 0 −6 | 3.2530 | 27.39 | 2 | 47.4 | 0.2 | 34.5 | 2.4 |
| 1 0 6 | 3.2530 | 27.40 | 2 | 46.2 | 0.2 | 34.0 | 2.3 |
| 1 0 −7 | 3.1752 | 28.08 | 2 | 88.3 | 0.7 | 48.7 | 4.5 |
| 1 0 7 | 3.1751 | 28.08 | 2 | 86.8 | 0.7 | 48.4 | 4.4 |
| 0 1 12 | 3.1354 | 28.44 | 4 | 267.0 | 12.1 | 13.9 | 0.7 |
| 1 0 −8 | 3.0919 | 28.85 | 2 | 37.3 | 0.1 | 36.3 | 2.4 |
| 1 0 8 | 3.0918 | 28.85 | 2 | 38.6 | 0.1 | 37.2 | 2.5 |
| 0 0 18 | 2.9244 | 30.54 | 2 | 158.3 | 1.8 | 64.7 | 6.8 |
| 1 0 −10 | 2.9161 | 30.63 | 2 | 57.4 | 0.2 | 32.9 | 1.7 |
| 1 0 10 | 2.9161 | 30.63 | 2 | 56.1 | 0.2 | 32.9 | 1.7 |
| 0 1 14 | 2.8809 | 31.02 | 4 | 245.8 | 8.6 | 0.8 | 0.0 |
| 0 0 19 | 2.7705 | 32.29 | 2 | 219.0 | 3.1 | 68.6 | 6.9 |
| 0 1 15 | 2.7634 | 32.37 | 4 | 579.7 | 43.4 | 4.8 | 0.1 |
| 1 1 0 | 2.7601 | 32.41 | 4 | 232.8 | 7.0 | 4.8 | 0.1 |
| 1 1 −1 | 2.7563 | 32.46 | 4 | 472.3 | 28.6 | 29.9 | 2.6 |
| 1 1 1 | 2.7563 | 32.46 | 4 | 463.1 | 27.5 | 29.5 | 2.5 |
| 1 1 −2 | 2.7451 | 32.59 | 4 | 334.8 | 14.3 | 28.9 | 2.4 |
| 1 1 2 | 2.7451 | 32.59 | 4 | 345.3 | 15.2 | 29.4 | 2.5 |
| 1 1 −4 | 2.7014 | 33.14 | 4 | 22.6 | 0.1 | 40.5 | 4.6 |
| 1 1 4 | 2.7013 | 33.14 | 4 | 22.3 | 0.1 | 40.0 | 4.4 |
| 1 1 −5 | 2.6699 | 33.54 | 4 | 95.4 | 1.1 | 25.7 | 1.8 |
| 1 1 5 | 2.6699 | 33.54 | 4 | 97.3 | 1.1 | 26.7 | 1.9 |
| 0 1 16 | 2.6524 | 33.77 | 4 | 327.3 | 12.6 | 2.5 | 0.0 |
| 1 0 −13 | 2.6491 | 33.81 | 2 | 626.9 | 23.1 | 130.4 | 22.8 |
| 1 0 13 | 2.6490 | 33.81 | 2 | 623.0 | 22.8 | 129.4 | 22.4 |
| 0 0 20 | 2.6320 | 34.04 | 2 | 293.1 | 5.0 | 71.4 | 6.7 |
| 1 1 −7 | 2.5911 | 34.59 | 4 | 33.0 | 0.1 | 33.7 | 2.9 |
| 1 1 7 | 2.5911 | 34.59 | 4 | 32.4 | 0.1 | 33.6 | 2.9 |
| 1 0 −14 | 2.5629 | 34.98 | 2 | 219.7 | 2.6 | 29.9 | 1.1 |
| 1 0 14 | 2.5629 | 34.98 | 2 | 236.0 | 3.0 | 33.5 | 1.4 |
| 0 0 21 | 2.5067 | 35.79 | 2 | 257.5 | 3.4 | 75.8 | 6.9 |
| 1 0 −15 | 2.4791 | 36.20 | 2 | 344.1 | 6.0 | 74.8 | 6.6 |
| 1 0 15 | 2.4791 | 36.21 | 2 | 345.5 | 6.0 | 75.2 | 6.7 |
| 1 1 −10 | 2.4445 | 36.74 | 4 | 20.3 | 0.0 | 43.7 | 4.4 |
| 1 1 10 | 2.4444 | 36.74 | 4 | 19.6 | 0.0 | 43.3 | 4.3 |
| 1 0 −16 | 2.3981 | 37.47 | 2 | 482.8 | 10.9 | 82.6 | 7.6 |
| 1 0 16 | 2.3980 | 37.47 | 2 | 480.9 | 10.8 | 82.2 | 7.5 |
| 1 1 −12 | 2.3362 | 38.50 | 4 | 65.6 | 0.4 | 36.3 | 2.8 |
| 1 1 12 | 2.3361 | 38.51 | 4 | 65.1 | 0.4 | 36.0 | 2.7 |
| 1 0 −17 | 2.3200 | 38.78 | 2 | 140.7 | 0.9 | 41.0 | 1.8 |
| 1 0 17 | 2.3199 | 38.79 | 2 | 136.2 | 0.8 | 40.3 | 1.7 |
| 1 0 −18 | 2.2449 | 40.14 | 2 | 203.6 | 1.7 | 48.2 | 2.3 |
| 1 0 18 | 2.2448 | 40.14 | 2 | 204.3 | 1.7 | 48.7 | 2.3 |
| 0 2 0 | 2.2416 | 40.20 | 2 | 1029.4 | 42.5 | 319.9 | 100.0 |
| 0 2 3 | 2.2235 | 40.54 | 4 | 152.6 | 1.8 | 22.4 | 1.0 |
| 1 0 −19 | 2.1730 | 41.52 | 2 | 147.8 | 0.8 | 67.1 | 4.2 |
| 1 0 19 | 2.1729 | 41.53 | 2 | 147.1 | 0.8 | 67.2 | 4.2 |
| 0 2 6 | 2.1718 | 41.55 | 4 | 47.9 | 0.2 | 34.8 | 2.2 |
| 1 1 −16 | 2.1146 | 42.73 | 4 | 201.4 | 2.8 | 38.8 | 2.6 |
| 1 1 16 | 2.1145 | 42.73 | 4 | 201.2 | 2.8 | 38.8 | 2.6 |
| 0 0 26 | 2.0246 | 44.73 | 2 | 216.6 | 1.5 | 60.6 | 3.0 |
| 1 1 −18 | 2.0073 | 45.13 | 4 | 181.0 | 2.0 | 28.1 | 1.3 |
| 1 1 18 | 2.0073 | 45.13 | 4 | 179.8 | 2.0 | 28.0 | 1.2 |
| 1 0 −22 | 1.9758 | 45.89 | 2 | 191.0 | 1.1 | 81.6 | 5.2 |
| 1 0 22 | 1.9757 | 45.89 | 2 | 193.0 | 1.1 | 82.6 | 5.3 |
| 0 0 27 | 1.9496 | 46.54 | 2 | 196.3 | 1.1 | 54.5 | 2.2 |
| 0 0 28 | 1.8800 | 48.38 | 2 | 251.7 | 1.7 | 74.0 | 3.9 |
| 1 0 −24 | 1.8590 | 48.96 | 2 | 118.9 | 0.4 | 64.0 | 2.8 |
| 1 0 24 | 1.8589 | 48.96 | 2 | 118.9 | 0.4 | 63.9 | 2.8 |
| 1 2 −6 | 1.8458 | 49.33 | 4 | 34.8 | 0.1 | 33.6 | 1.5 |
| 1 2 −7 | 1.8312 | 49.75 | 4 | 78.1 | 0.3 | 47.2 | 3.0 |
| 1 2 7 | 1.8312 | 49.75 | 4 | 76.9 | 0.3 | 46.8 | 3.0 |
| 0 0 29 | 1.8152 | 50.22 | 2 | 284.7 | 2.0 | 64.8 | 2.8 |
| 1 2 −8 | 1.8148 | 50.23 | 4 | 32.9 | 0.1 | 35.3 | 1.7 |
| 1 2 8 | 1.8148 | 50.23 | 4 | 34.1 | 0.1 | 36.1 | 1.7 |
| 1 1 −22 | 1.8080 | 50.44 | 4 | 203.4 | 2.0 | 36.5 | 1.8 |
| 1 1 22 | 1.8079 | 50.44 | 4 | 204.4 | 2.0 | 36.7 | 1.8 |
| 1 0 −25 | 1.8046 | 50.53 | 2 | 159.8 | 0.6 | 118.9 | 9.3 |
| 1 0 25 | 1.8046 | 50.54 | 2 | 160.6 | 0.6 | 120.3 | 9.5 |
| 0 2 18 | 1.7791 | 51.31 | 4 | 124.3 | 0.7 | 62.5 | 5.0 |
| 1 0 −26 | 1.7529 | 52.14 | 2 | 66.4 | 0.1 | 81.2 | 4.1 |
| 1 0 26 | 1.7528 | 52.14 | 2 | 64.9 | 0.1 | 78.6 | 3.9 |
| 2 0 0 | 1.7513 | 52.19 | 2 | 904.0 | 18.2 | 313.6 | 61.4 |
| 0 2 19 | 1.7426 | 52.47 | 4 | 174.5 | 1.3 | 66.2 | 5.4 |
| 1 2 −13 | 1.7112 | 53.51 | 4 | 516.6 | 11.2 | 127.1 | 19.4 |
| 1 2 13 | 1.7112 | 53.51 | 4 | 513.4 | 11.1 | 126.2 | 19.1 |
| 0 2 20 | 1.7065 | 53.66 | 4 | 237.0 | 2.3 | 68.9 | 5.7 |
| 1 0 −27 | 1.7035 | 53.77 | 2 | 48.4 | 0.0 | 56.0 | 1.9 |
| 1 0 27 | 1.7035 | 53.77 | 2 | 47.6 | 0.0 | 56.5 | 1.9 |
| 0 0 31 | 1.6981 | 53.95 | 2 | 493.8 | 5.0 | 124.5 | 9.2 |
| 1 2 14 | 1.6873 | 54.33 | 4 | 196.1 | 1.6 | 32.8 | 1.3 |
| 0 2 21 | 1.6709 | 54.90 | 4 | 208.9 | 1.7 | 73.4 | 6.2 |
| 1 2 −15 | 1.6627 | 55.20 | 4 | 284.6 | 3.2 | 73.1 | 6.1 |
| 1 2 15 | 1.6627 | 55.20 | 4 | 285.7 | 3.2 | 73.5 | 6.2 |
| 1 0 −28 | 1.6565 | 55.42 | 2 | 43.9 | 0.0 | 80.2 | 3.6 |
| 1 0 28 | 1.6565 | 55.42 | 2 | 45.0 | 0.0 | 81.3 | 3.7 |
| 1 2 −16 | 1.6376 | 56.12 | 4 | 402.5 | 6.1 | 81.3 | 7.3 |
| 1 2 16 | 1.6375 | 56.12 | 4 | 400.9 | 6.1 | 81.0 | 7.3 |
| 1 2 −17 | 1.6120 | 57.09 | 4 | 116.5 | 0.5 | 40.2 | 1.7 |
| 1 2 17 | 1.6120 | 57.09 | 4 | 112.9 | 0.5 | 39.5 | 1.7 |
| 1 2 −18 | 1.5862 | 58.11 | 4 | 169.9 | 1.0 | 47.1 | 2.3 |
| 1 2 18 | 1.5862 | 58.11 | 4 | 170.4 | 1.0 | 47.7 | 2.4 |
| 1 2 −19 | 1.5602 | 59.17 | 4 | 121.0 | 0.5 | 66.0 | 4.5 |
| 1 2 19 | 1.5602 | 59.17 | 4 | 120.4 | 0.5 | 66.1 | 4.5 |
| 1 1 −28 | 1.5538 | 59.44 | 4 | 342.0 | 3.9 | 57.3 | 3.3 |
| 1 1 28 | 1.5538 | 59.44 | 4 | 346.5 | 4.0 | 58.5 | 3.5 |
| 1 0 −31 | 1.5280 | 60.55 | 2 | 157.8 | 0.4 | 60.6 | 1.8 |
| 1 0 31 | 1.5280 | 60.55 | 2 | 160.8 | 0.4 | 61.6 | 1.9 |
| 0 0 35 | 1.5040 | 61.62 | 2 | 216.7 | 0.7 | 75.7 | 2.8 |
| 2 0 −18 | 1.5025 | 61.68 | 2 | 110.9 | 0.2 | 60.6 | 1.8 |
| 2 0 18 | 1.5025 | 61.69 | 2 | 116.0 | 0.2 | 63.5 | 1.9 |
| 0 2 26 | 1.5025 | 61.69 | 4 | 182.4 | 1.0 | 58.8 | 3.3 |
| 1 2 −22 | 1.4822 | 62.62 | 4 | 158.0 | 0.7 | 79.1 | 5.9 |
| 1 2 22 | 1.4822 | 62.63 | 4 | 159.7 | 0.8 | 80.1 | 6.0 |
| 1 1 −30 | 1.4808 | 62.69 | 4 | 249.3 | 1.8 | 39.4 | 1.5 |
| 1 1 30 | 1.4808 | 62.69 | 4 | 253.0 | 1.9 | 39.6 | 1.5 |
| 2 0 −19 | 1.4804 | 62.71 | 2 | 161.8 | 0.4 | 66.6 | 2.1 |
| 2 0 19 | 1.4803 | 62.71 | 2 | 155.1 | 0.4 | 63.6 | 1.9 |
| 2 1 −15 | 1.4793 | 62.76 | 4 | 445.9 | 5.8 | 3.5 | 0.0 |
| 2 1 15 | 1.4793 | 62.76 | 4 | 462.6 | 6.3 | 3.5 | 0.0 |
| 0 2 27 | 1.4711 | 63.15 | 4 | 166.0 | 0.8 | 53.1 | 2.6 |
| 2 1 −16 | 1.4615 | 63.61 | 4 | 265.9 | 2.0 | 1.9 | 0.0 |
| 2 1 16 | 1.4615 | 63.62 | 4 | 248.3 | 1.8 | 1.9 | 0.0 |
| 2 0 −20 | 1.4581 | 63.78 | 2 | 217.4 | 0.7 | 68.2 | 2.1 |
| 2 0 20 | 1.4580 | 63.78 | 2 | 213.7 | 0.6 | 66.6 | 2.0 |
| 0 2 28 | 1.4404 | 64.66 | 4 | 214.4 | 1.3 | 72.2 | 4.7 |
| 2 0 −21 | 1.4357 | 64.90 | 2 | 184.6 | 0.5 | 70.2 | 2.2 |
| 2 0 21 | 1.4356 | 64.90 | 2 | 193.8 | 0.5 | 73.4 | 2.4 |
| 1 2 −24 | 1.4309 | 65.14 | 4 | 98.3 | 0.3 | 62.1 | 3.4 |
| 1 2 24 | 1.4309 | 65.14 | 4 | 98.3 | 0.3 | 62.0 | 3.4 |
| 0 0 37 | 1.4227 | 65.56 | 2 | 151.4 | 0.3 | 75.0 | 2.5 |
| 0 2 29 | 1.4107 | 66.19 | 4 | 243.8 | 1.6 | 63.2 | 3.5 |
| 1 2 −25 | 1.4057 | 66.46 | 4 | 129.7 | 0.4 | 115.3 | 11.5 |
| 1 2 25 | 1.4057 | 66.46 | 4 | 130.2 | 0.4 | 116.6 | 11.7 |
| 0 2 30 | 1.3817 | 67.77 | 4 | 159.8 | 0.6 | 45.3 | 1.7 |
| 1 2 −26 | 1.3808 | 67.82 | 4 | 52.0 | 0.1 | 78.9 | 5.2 |
| 1 2 26 | 1.3808 | 67.82 | 4 | 50.9 | 0.1 | 76.4 | 4.9 |
| 2 2 0 | 1.3801 | 67.86 | 4 | 768.9 | 14.7 | 304.7 | 77.8 |
| 0 3 15 | 1.3749 | 68.15 | 4 | 435.8 | 4.7 | 4.3 | 0.0 |
| 1 3 −1 | 1.3740 | 68.20 | 4 | 346.4 | 3.0 | 27.7 | 0.6 |
| 1 3 1 | 1.3740 | 68.20 | 4 | 339.6 | 2.8 | 27.4 | 0.6 |
| 1 3 2 | 1.3726 | 68.28 | 4 | 253.2 | 1.6 | 27.2 | 0.6 |
| 1 2 −27 | 1.3563 | 69.21 | 4 | 48.3 | 0.1 | 53.9 | 2.4 |
| 1 2 27 | 1.3563 | 69.21 | 4 | 47.6 | 0.1 | 54.5 | 2.4 |
| 0 2 31 | 1.3535 | 69.38 | 4 | 425.5 | 4.3 | 121.5 | 12.0 |

### Limits

As a test, six supercells were drawn from the harmonic phonons' own distribution of displacements, with zero-point motion. This is the rms force that the harmonic constants miss in them, as a share of the whole, at the first of 100, 300 and 600 K where it passes 40%. The test's supercell is smaller than the phonons', and has harmonic constants of its own. A large share need not shift an element's mean frequency much.

| T (K) | All atoms of S67 | O | Mg | Zn | Cd | Ba |
| --- | --- | --- | --- | --- | --- | --- |
| 600 | 44% | 43% | 51% | 48% | 39% | 35% |

Texture, absorption, anomalous scattering and diffuse scattering are left out. Neutrons are strongly absorbed by natural Cd, and that absorption is left out. With the force constants interpolated between the supercell's own wave vectors, S67 has imaginary modes down to 0.56i THz, which are left out of any sum that meets them. At Γ, where nothing is interpolated, the lowest is 0.56i THz. So the structure may distort when cold, and values that hang on the lowest modes are unsure. In S67 44% of the rms force at 600 K isn't harmonic, so its values at that temperature and above are rough. No separate long-range electric term is added to the phonons, so the splitting of longitudinal from transverse optical modes is missing at Γ and rough near it.

## Local structure and the atoms' vibrations of polymorph S67

The phonons here are calculated in the learned interatomic potential that was used for the structure search.

Total scattering and X-ray absorption fine structure see distances between atoms, blurred by vibration. Neighbours tend to move together, so the blur is less than their separate motions would give. For two atoms joined by the unit vector d, the mean square relative displacement is σ² = d·U₁·d + d·U₂·d − 2⟨(d·u₁)(d·u₂)⟩, where U is an atom's own mean square displacement and the last term is summed over all the phonons with their phases.

### Polymorph S67

The phonons are the learned potential's, from a supercell of 3420 atoms and a mesh of 18×14×2 wave vectors. Distances are those of its static structure, with no thermal expansion.

#### Near contacts

Each row is a set of contacts that symmetry makes equal, in the first shell of its two elements. Two elements are listed if their shortest distance is within 1.25 times the larger of their nearest-neighbour distances. A shell ends at the widest gap in their distances that begins within 1.35 times the shortest. σ² is in Å². The last column is the share of the two atoms' separate motion at 300 K that their moving together removes.

| Pair | Length (Å) | In the primitive cell | σ² at 20 K | σ² at 100 K | σ² at 200 K | σ² at 300 K | σ² at 450 K | σ² at 600 K | Correlation |
| --- | --- | --- | --- | --- | --- | --- | --- | --- | --- |
| Mg–O | 1.974 | 2 | 0.0034 | 0.0034 | 0.0037 | 0.0043 | 0.0054 | 0.0067 | 60% |
| Mg–O | 1.977 | 2 | 0.0034 | 0.0034 | 0.0037 | 0.0043 | 0.0054 | 0.0067 | 58% |
| Mg–O | 1.979 | 2 | 0.0034 | 0.0034 | 0.0037 | 0.0043 | 0.0054 | 0.0067 | 58% |
| Mg–O | 1.980 | 2 | 0.0034 | 0.0035 | 0.0038 | 0.0043 | 0.0055 | 0.0068 | 59% |
| Mg–O | 1.985 | 1 | 0.0035 | 0.0036 | 0.0039 | 0.0045 | 0.0058 | 0.0072 | 58% |
| Mg–O | 1.988 | 2 | 0.0035 | 0.0035 | 0.0038 | 0.0044 | 0.0057 | 0.0070 | 58% |
| Mg–O | 1.992 | 2 | 0.0035 | 0.0036 | 0.0039 | 0.0045 | 0.0058 | 0.0072 | 57% |
| Mg–O | 1.995 | 1 | 0.0036 | 0.0037 | 0.0041 | 0.0048 | 0.0063 | 0.0078 | 52% |
| Mg–O | 2.005 | 1 | 0.0037 | 0.0038 | 0.0043 | 0.0051 | 0.0066 | 0.0083 | 51% |
| Mg–O | 2.005 | 1 | 0.0037 | 0.0038 | 0.0042 | 0.0049 | 0.0063 | 0.0078 | 57% |
| Mg–O | 2.007 | 1 | 0.0037 | 0.0038 | 0.0043 | 0.0051 | 0.0066 | 0.0082 | 50% |
| Mg–O | 2.021 | 1 | 0.0040 | 0.0041 | 0.0046 | 0.0055 | 0.0072 | 0.0090 | 52% |
| Mg–O | 2.228 | 2 | 0.0069 | 0.0077 | 0.0107 | 0.0145 | 0.0207 | 0.0271 | 10% |
| Mg–O | 2.229 | 2 | 0.0070 | 0.0077 | 0.0107 | 0.0144 | 0.0205 | 0.0268 | 8% |
| Mg–O | 2.229 | 2 | 0.0071 | 0.0081 | 0.0113 | 0.0154 | 0.0220 | 0.0288 | 9% |
| Mg–O | 2.229 | 2 | 0.0070 | 0.0078 | 0.0109 | 0.0147 | 0.0210 | 0.0275 | 7% |
| Mg–O | 2.229 | 2 | 0.0071 | 0.0081 | 0.0114 | 0.0155 | 0.0222 | 0.0290 | 8% |
| Mg–O | 2.231 | 2 | 0.0069 | 0.0078 | 0.0109 | 0.0148 | 0.0211 | 0.0275 | 11% |
| Zn–O | 1.959 | 1 | 0.0028 | 0.0029 | 0.0032 | 0.0038 | 0.0050 | 0.0062 | 63% |
| Zn–O | 1.960 | 1 | 0.0028 | 0.0028 | 0.0032 | 0.0038 | 0.0049 | 0.0061 | 62% |
| Zn–O | 1.969 | 1 | 0.0029 | 0.0029 | 0.0033 | 0.0040 | 0.0052 | 0.0066 | 63% |
| Zn–O | 1.970 | 1 | 0.0029 | 0.0030 | 0.0034 | 0.0040 | 0.0053 | 0.0067 | 62% |
| Zn–O | 1.972 | 1 | 0.0029 | 0.0030 | 0.0034 | 0.0041 | 0.0053 | 0.0067 | 62% |
| Zn–O | 1.987 | 1 | 0.0030 | 0.0032 | 0.0038 | 0.0047 | 0.0062 | 0.0079 | 55% |
| Zn–O | 1.998 | 2 | 0.0031 | 0.0032 | 0.0037 | 0.0045 | 0.0060 | 0.0076 | 60% |
| Zn–O | 2.010 | 2 | 0.0033 | 0.0035 | 0.0041 | 0.0051 | 0.0069 | 0.0088 | 58% |
| Zn–O | 2.013 | 2 | 0.0033 | 0.0035 | 0.0041 | 0.0051 | 0.0069 | 0.0088 | 57% |
| Zn–O | 2.013 | 2 | 0.0033 | 0.0034 | 0.0041 | 0.0050 | 0.0068 | 0.0087 | 57% |
| Zn–O | 2.014 | 2 | 0.0033 | 0.0035 | 0.0041 | 0.0052 | 0.0069 | 0.0089 | 57% |
| Zn–O | 2.017 | 2 | 0.0033 | 0.0035 | 0.0042 | 0.0052 | 0.0070 | 0.0089 | 56% |
| Zn–O | 2.230 | 2 | 0.0058 | 0.0072 | 0.0109 | 0.0151 | 0.0219 | 0.0288 | 7% |
| Zn–O | 2.232 | 2 | 0.0062 | 0.0083 | 0.0130 | 0.0183 | 0.0266 | 0.0351 | 2% |
| Zn–O | 2.233 | 2 | 0.0063 | 0.0083 | 0.0129 | 0.0182 | 0.0264 | 0.0348 | 3% |
| Zn–O | 2.234 | 2 | 0.0061 | 0.0079 | 0.0123 | 0.0172 | 0.0250 | 0.0329 | 3% |
| Zn–O | 2.234 | 2 | 0.0060 | 0.0076 | 0.0117 | 0.0164 | 0.0237 | 0.0313 | 5% |
| Zn–O | 2.235 | 2 | 0.0061 | 0.0079 | 0.0121 | 0.0170 | 0.0247 | 0.0325 | 4% |
| Cd–O | 2.192 | 1 | 0.0029 | 0.0031 | 0.0037 | 0.0045 | 0.0061 | 0.0078 | 60% |
| Cd–O | 2.201 | 1 | 0.0029 | 0.0031 | 0.0038 | 0.0048 | 0.0065 | 0.0083 | 53% |
| Cd–O | 2.202 | 1 | 0.0029 | 0.0031 | 0.0039 | 0.0049 | 0.0066 | 0.0085 | 53% |
| Cd–O | 2.203 | 1 | 0.0029 | 0.0032 | 0.0039 | 0.0049 | 0.0067 | 0.0085 | 53% |
| Cd–O | 2.204 | 1 | 0.0029 | 0.0031 | 0.0039 | 0.0049 | 0.0066 | 0.0084 | 53% |
| Cd–O | 2.205 | 1 | 0.0032 | 0.0034 | 0.0041 | 0.0052 | 0.0070 | 0.0090 | 57% |
| Cd–O | 2.227 | 2 | 0.0029 | 0.0031 | 0.0037 | 0.0046 | 0.0062 | 0.0079 | 51% |
| Cd–O | 2.227 | 2 | 0.0029 | 0.0030 | 0.0036 | 0.0045 | 0.0060 | 0.0076 | 51% |
| Cd–O | 2.227 | 2 | 0.0031 | 0.0034 | 0.0041 | 0.0052 | 0.0071 | 0.0092 | 50% |
| Cd–O | 2.227 | 2 | 0.0031 | 0.0033 | 0.0040 | 0.0051 | 0.0069 | 0.0088 | 50% |
| Cd–O | 2.227 | 2 | 0.0032 | 0.0034 | 0.0042 | 0.0054 | 0.0073 | 0.0094 | 51% |
| Cd–O | 2.227 | 2 | 0.0032 | 0.0034 | 0.0042 | 0.0053 | 0.0073 | 0.0094 | 50% |
| Cd–O | 2.228 | 2 | 0.0029 | 0.0031 | 0.0037 | 0.0046 | 0.0062 | 0.0079 | 50% |
| Cd–O | 2.228 | 2 | 0.0030 | 0.0032 | 0.0038 | 0.0047 | 0.0064 | 0.0081 | 51% |
| Cd–O | 2.228 | 2 | 0.0031 | 0.0033 | 0.0040 | 0.0051 | 0.0069 | 0.0088 | 50% |
| Cd–O | 2.228 | 2 | 0.0031 | 0.0033 | 0.0040 | 0.0051 | 0.0069 | 0.0089 | 50% |
| Cd–O | 2.228 | 2 | 0.0031 | 0.0033 | 0.0040 | 0.0051 | 0.0069 | 0.0089 | 50% |
| Cd–O | 2.228 | 2 | 0.0030 | 0.0032 | 0.0038 | 0.0047 | 0.0064 | 0.0082 | 51% |
| Cd–O | 2.320 | 2 | 0.0042 | 0.0046 | 0.0061 | 0.0080 | 0.0113 | 0.0147 | 51% |
| Cd–O | 2.321 | 2 | 0.0042 | 0.0045 | 0.0059 | 0.0078 | 0.0109 | 0.0142 | 50% |
| Cd–O | 2.324 | 2 | 0.0043 | 0.0047 | 0.0062 | 0.0082 | 0.0116 | 0.0150 | 48% |
| Cd–O | 2.327 | 2 | 0.0042 | 0.0046 | 0.0060 | 0.0080 | 0.0112 | 0.0146 | 48% |
| Cd–O | 2.330 | 2 | 0.0044 | 0.0048 | 0.0063 | 0.0084 | 0.0119 | 0.0155 | 47% |
| Cd–O | 2.331 | 2 | 0.0041 | 0.0045 | 0.0060 | 0.0079 | 0.0111 | 0.0144 | 49% |
| Cd–O | 2.339 | 2 | 0.0044 | 0.0049 | 0.0065 | 0.0087 | 0.0123 | 0.0161 | 45% |
| Cd–O | 2.343 | 2 | 0.0044 | 0.0048 | 0.0064 | 0.0085 | 0.0120 | 0.0157 | 46% |
| Cd–O | 2.352 | 2 | 0.0044 | 0.0048 | 0.0064 | 0.0086 | 0.0121 | 0.0158 | 44% |
| Cd–O | 2.360 | 2 | 0.0045 | 0.0049 | 0.0067 | 0.0090 | 0.0127 | 0.0165 | 42% |
| Cd–O | 2.370 | 2 | 0.0047 | 0.0054 | 0.0076 | 0.0103 | 0.0147 | 0.0192 | 38% |
| Cd–O | 2.375 | 2 | 0.0048 | 0.0055 | 0.0078 | 0.0106 | 0.0151 | 0.0198 | 37% |
| Cd–O | 2.409 | 2 | 0.0047 | 0.0054 | 0.0077 | 0.0105 | 0.0150 | 0.0196 | 33% |
| Cd–O | 2.412 | 2 | 0.0048 | 0.0056 | 0.0080 | 0.0110 | 0.0157 | 0.0205 | 31% |
| Cd–O | 2.415 | 2 | 0.0049 | 0.0057 | 0.0081 | 0.0110 | 0.0158 | 0.0207 | 31% |
| Cd–O | 2.420 | 2 | 0.0050 | 0.0058 | 0.0083 | 0.0113 | 0.0162 | 0.0213 | 30% |
| Cd–O | 2.449 | 2 | 0.0050 | 0.0060 | 0.0088 | 0.0120 | 0.0173 | 0.0227 | 24% |
| Cd–O | 2.455 | 2 | 0.0050 | 0.0061 | 0.0089 | 0.0122 | 0.0176 | 0.0231 | 23% |
| Ba–O | 2.585 | 1 | 0.0036 | 0.0041 | 0.0056 | 0.0074 | 0.0103 | 0.0134 | 39% |
| Ba–O | 2.654 | 1 | 0.0039 | 0.0047 | 0.0066 | 0.0089 | 0.0127 | 0.0166 | 29% |
| Ba–O | 2.740 | 2 | 0.0039 | 0.0045 | 0.0063 | 0.0085 | 0.0120 | 0.0156 | 31% |
| Ba–O | 2.740 | 2 | 0.0046 | 0.0054 | 0.0076 | 0.0103 | 0.0147 | 0.0192 | 31% |
| Ba–O | 2.767 | 2 | 0.0047 | 0.0056 | 0.0080 | 0.0109 | 0.0156 | 0.0204 | 25% |
| Ba–O | 2.781 | 2 | 0.0047 | 0.0057 | 0.0082 | 0.0113 | 0.0162 | 0.0212 | 24% |
| Ba–O | 2.783 | 2 | 0.0041 | 0.0051 | 0.0074 | 0.0101 | 0.0144 | 0.0188 | 24% |
| Ba–O | 2.786 | 2 | 0.0041 | 0.0049 | 0.0071 | 0.0097 | 0.0138 | 0.0180 | 24% |
| Ba–O | 2.787 | 2 | 0.0047 | 0.0057 | 0.0082 | 0.0112 | 0.0161 | 0.0211 | 23% |
| Ba–O | 2.789 | 2 | 0.0041 | 0.0050 | 0.0071 | 0.0097 | 0.0139 | 0.0181 | 24% |
| Ba–O | 2.798 | 2 | 0.0048 | 0.0059 | 0.0086 | 0.0118 | 0.0169 | 0.0222 | 21% |
| Ba–O | 2.798 | 2 | 0.0041 | 0.0051 | 0.0073 | 0.0100 | 0.0143 | 0.0187 | 23% |
| Ba–O | 2.823 | 4 | 0.0060 | 0.0076 | 0.0118 | 0.0167 | 0.0243 | 0.0320 | 14% |
| Ba–O | 2.823 | 4 | 0.0059 | 0.0078 | 0.0123 | 0.0173 | 0.0252 | 0.0332 | 12% |
| Ba–O | 2.824 | 4 | 0.0060 | 0.0077 | 0.0119 | 0.0168 | 0.0245 | 0.0323 | 15% |
| Ba–O | 2.824 | 4 | 0.0057 | 0.0073 | 0.0112 | 0.0157 | 0.0228 | 0.0300 | 14% |
| Ba–O | 2.824 | 4 | 0.0058 | 0.0074 | 0.0114 | 0.0160 | 0.0232 | 0.0306 | 13% |
| Ba–O | 2.824 | 4 | 0.0058 | 0.0074 | 0.0114 | 0.0160 | 0.0232 | 0.0306 | 13% |
| Ba–Zn | 3.151 | 1 | 0.0022 | 0.0028 | 0.0044 | 0.0063 | 0.0092 | 0.0122 | 40% |
| Ba–Zn | 3.193 | 1 | 0.0023 | 0.0031 | 0.0050 | 0.0072 | 0.0106 | 0.0140 | 39% |
| Ba–Zn | 3.202 | 1 | 0.0023 | 0.0030 | 0.0049 | 0.0070 | 0.0103 | 0.0136 | 37% |
| Ba–Zn | 3.207 | 1 | 0.0023 | 0.0031 | 0.0050 | 0.0072 | 0.0105 | 0.0139 | 38% |
| Ba–Zn | 3.221 | 1 | 0.0023 | 0.0032 | 0.0051 | 0.0074 | 0.0108 | 0.0143 | 37% |
| Ba–Zn | 3.477 | 4 | 0.0028 | 0.0042 | 0.0071 | 0.0103 | 0.0152 | 0.0201 | 31% |

Where a shell is narrow, a measurement sees its thermal σ² and the static variance of its lengths added together. By kind, and split at any gap of over 0.2 Å, these are:

| Pair | Contacts in the primitive cell | Mean length (Å) | Static variance (Å²) | Thermal σ² at 20 K (Å²) | At 300 K | Range of lengths (Å) | Range of σ² at 300 K |
| --- | --- | --- | --- | --- | --- | --- | --- |
| Mg–O from 1.97 Å | 18 | 1.989 | 0.0002 | 0.0035 | 0.0046 | 1.974 to 2.021 | 0.0043 to 0.0055 |
| Mg–O from 2.23 Å | 12 | 2.229 | 0.0000 | 0.0070 | 0.0149 | 2.228 to 2.231 | 0.0144 to 0.0155 |
| Zn–O from 1.96 Å | 18 | 1.997 | 0.0004 | 0.0031 | 0.0047 | 1.959 to 2.017 | 0.0038 to 0.0052 |
| Zn–O from 2.23 Å | 12 | 2.233 | 0.0000 | 0.0061 | 0.0170 | 2.230 to 2.235 | 0.0151 to 0.0183 |
| Cd–O | 66 | 2.303 | 0.0065 | 0.0039 | 0.0075 | 2.192 to 2.455 | 0.0045 to 0.0122 |
| Ba–O | 46 | 2.794 | 0.0021 | 0.0051 | 0.0134 | 2.585 to 2.824 | 0.0074 to 0.0173 |
| Ba–Zn from 3.15 Å | 5 | 3.195 | 0.0006 | 0.0023 | 0.0070 | 3.151 to 3.221 | 0.0063 to 0.0074 |
| Ba–Zn from 3.48 Å | 4 | 3.477 | 0.0000 | 0.0028 | 0.0103 | 3.477 to 3.477 | 0.0103 to 0.0103 |

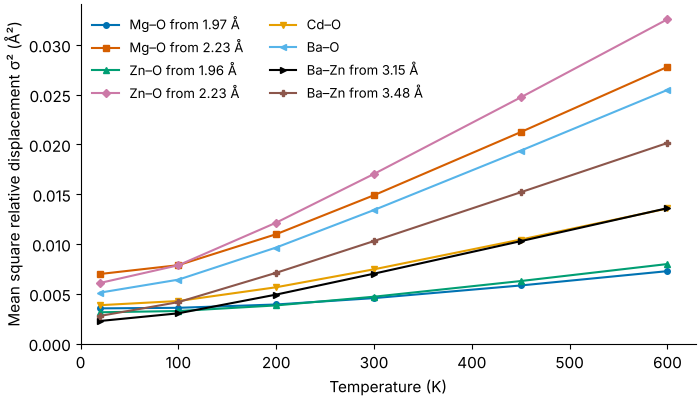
The mean σ² of each kind of near contact in S67. A stiff bond has a small value that rises slowly.

#### Pair distribution

Every pair within 13.5 Å adds a Gaussian of variance σ² at its distance. With ρᵢⱼ(r) the pairs of two elements per Å and per atom, each counted from both of its atoms, ρ the atoms per Å³ and w an element's weight, G(r) = Σ wᵢ·wⱼ·ρᵢⱼ(r)/(⟨w⟩²·r) − 4πr·ρ. Here ρ = 1/13.501. For X-rays w is taken as the atomic number, and for neutrons it is the natural element's scattering length in pymatgen's table. At 300 K, in 1/Å²:

| r (Å) | X-rays | neutrons |
| --- | --- | --- |
| 1.20 | −1.12 | −1.12 |
| 1.30 | −1.21 | −1.21 |
| 1.40 | −1.30 | −1.30 |
| 1.50 | −1.40 | −1.40 |
| 1.60 | −1.49 | −1.49 |
| 1.70 | −1.58 | −1.58 |
| 1.80 | −1.65 | −1.59 |
| 1.90 | −1.30 | −0.10 |
| 2.00 | −0.74 | 2.01 |
| 2.10 | −0.94 | 0.50 |
| 2.20 | 0.42 | 2.02 |
| 2.30 | 0.27 | 1.70 |
| 2.40 | −0.80 | −0.04 |
| 2.50 | −1.64 | −1.35 |
| 2.60 | −1.83 | −1.69 |
| 2.70 | −1.29 | −1.05 |
| 2.80 | −0.74 | −0.18 |
| 2.90 | −0.91 | 0.57 |
| 3.00 | −1.04 | 0.96 |
| 3.10 | 0.52 | 0.96 |
| 3.20 | 4.98 | 1.38 |
| 3.30 | 5.90 | 1.42 |
| 3.40 | 5.30 | 2.10 |
| 3.50 | 6.24 | 1.76 |
| 3.60 | 2.30 | −0.95 |
| 3.70 | −1.07 | −2.39 |
| 3.80 | −1.60 | −2.15 |
| 3.90 | −1.34 | −0.84 |
| 4.00 | −1.09 | 1.06 |
| 4.10 | −0.94 | 2.38 |
| 4.20 | −1.39 | 1.35 |
| 4.30 | −1.91 | −0.80 |
| 4.40 | −0.63 | −1.13 |
| 4.50 | −0.45 | −0.83 |
| 4.60 | −1.56 | −0.75 |
| 4.70 | −1.07 | −0.41 |
| 4.80 | −1.22 | −0.48 |
| 4.90 | −1.98 | −0.79 |
| 5.00 | −1.31 | −0.51 |
| 5.10 | −0.63 | −0.33 |
| 5.20 | −1.18 | −0.33 |
| 5.30 | −1.62 | −0.52 |
| 5.40 | −0.68 | −0.68 |
| 5.50 | 1.84 | 0.90 |
| 5.60 | 4.15 | 3.11 |
| 5.70 | 3.88 | 3.19 |
| 5.80 | 2.55 | 1.78 |
| 5.90 | 2.92 | 1.54 |
| 6.00 | 3.52 | 1.36 |
| 6.10 | 1.48 | −0.64 |
| 6.20 | −1.82 | −2.59 |
| 6.30 | −2.70 | −2.73 |
| 6.40 | −0.91 | −1.61 |
| 6.50 | 0.39 | −1.25 |
| 6.60 | −1.06 | −2.08 |
| 6.70 | −2.00 | −2.09 |
| 6.80 | −1.29 | −0.61 |
| 6.90 | 0.03 | 1.40 |
| 7.00 | 1.83 | 2.14 |
| 7.10 | 2.56 | 1.56 |
| 7.20 | 0.88 | 0.81 |
| 7.30 | −0.46 | 0.66 |
| 7.40 | −0.97 | 1.11 |
| 7.50 | −1.04 | 1.92 |
| 7.60 | −1.08 | 1.49 |
| 7.70 | −0.46 | 0.38 |
| 7.80 | 0.19 | −0.28 |
| 7.90 | −1.12 | −1.29 |
| 8.00 | −2.84 | −2.34 |

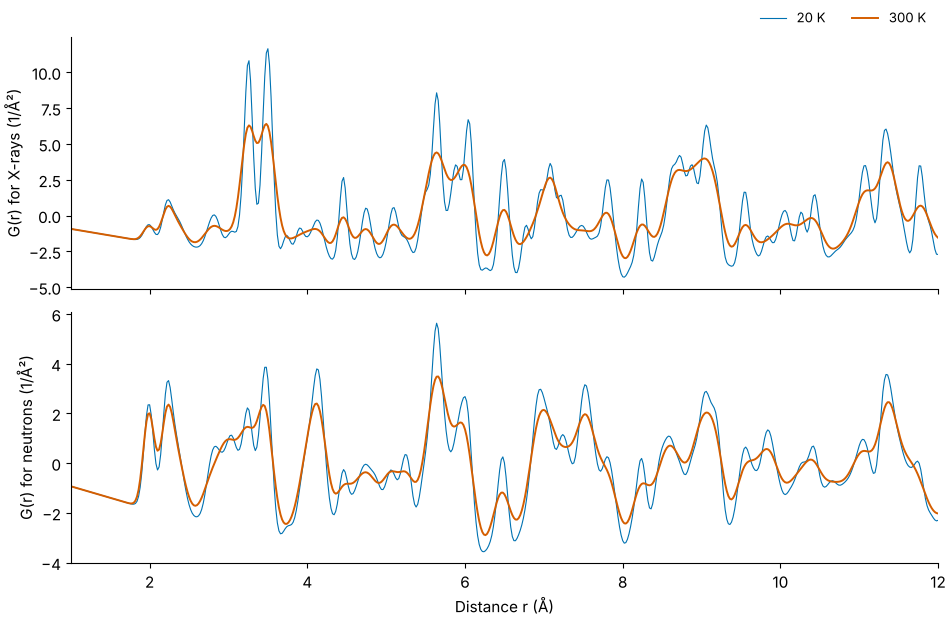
The reduced pair distribution function of S67 at 20 and 300 K, weighted for X-rays and for neutrons. The peaks' widths come from harmonic vibration alone, with no instrument's blur.

#### Kinetic energies and isotopes

An atom's kinetic energy K is half of its share of every mode's energy, and its mean force constant is its mass times its mean square angular frequency. K exceeds the classical 3kT/2 by an amount that, when hot, goes as the force constant over the mass, so among one element's sites the stiffest draws the heavy isotopes most. Modes too soft to count elsewhere are given their classical energy here. For a nominal isotope one unit heavier than the element's mean mass m, whether or not it has one, ln β = (K/kT − 3/2)/(m + 1), to first order in the mass. For the first site below at 300 K that is (48.399/25.852 − 1.5)/(16.00 + 1) = 21.89×10⁻³. Between two phases at equilibrium the difference of their 1000 ln β is the vibrational part of the fractionation, per thousand. In the heaviest elements the nucleus's size matters more.

| Element | Atoms | Nearest neighbour (Å) | K at 20 K (meV) | K at 300 K | K at 600 K | Force constant (N/m) | 1000 ln β at 300 K | At 600 K |
| --- | --- | --- | --- | --- | --- | --- | --- | --- |
| O | 1 | 2.227 | 32.855 | 48.399 | 82.609 | 130 | 21.89 | 5.75 |
| O | 1 | 2.205 | 27.367 | 45.754 | 81.185 | 93 | 15.87 | 4.13 |
| O | 1 | 2.228 | 33.721 | 48.785 | 82.813 | 136 | 22.77 | 5.98 |
| O | 1 | 2.227 | 32.537 | 48.334 | 82.582 | 130 | 21.74 | 5.72 |
| O | 1 | 1.974 | 39.172 | 52.261 | 84.768 | 188 | 30.68 | 8.21 |
| O | 1 | 2.005 | 30.631 | 47.639 | 82.234 | 121 | 20.16 | 5.32 |
| O | 1 | 1.969 | 38.529 | 51.864 | 84.529 | 181 | 29.78 | 7.93 |
| O | 1 | 2.010 | 34.977 | 49.608 | 83.270 | 148 | 24.65 | 6.50 |
| O | 1 | 1.987 | 30.345 | 47.633 | 82.243 | 121 | 20.15 | 5.33 |
| O | 1 | 2.017 | 35.969 | 50.124 | 83.552 | 155 | 25.82 | 6.82 |
| O | 1 | 2.228 | 32.635 | 48.281 | 82.545 | 129 | 21.62 | 5.68 |
| O | 1 | 2.227 | 32.417 | 48.100 | 82.442 | 126 | 21.21 | 5.56 |
| O | 1 | 2.228 | 33.176 | 48.483 | 82.648 | 131 | 22.08 | 5.79 |
| O | 1 | 2.227 | 31.371 | 47.619 | 82.186 | 119 | 20.12 | 5.27 |
| O | 1 | 2.014 | 35.638 | 49.928 | 83.444 | 152 | 25.37 | 6.70 |
| O | 1 | 2.005 | 35.964 | 50.148 | 83.568 | 156 | 25.87 | 6.84 |
| O | 1 | 1.985 | 38.901 | 52.102 | 84.676 | 185 | 30.32 | 8.10 |
| O | 1 | 1.960 | 40.635 | 53.207 | 85.302 | 202 | 32.83 | 8.81 |
| O | 1 | 2.007 | 30.614 | 47.648 | 82.240 | 121 | 20.18 | 5.33 |
| O | 1 | 1.970 | 39.355 | 52.468 | 84.886 | 191 | 31.15 | 8.34 |
| O | 1 | 2.227 | 32.404 | 48.103 | 82.442 | 126 | 21.22 | 5.56 |
| O | 1 | 2.228 | 33.294 | 48.535 | 82.675 | 132 | 22.20 | 5.82 |
| O | 1 | 2.227 | 32.569 | 48.163 | 82.474 | 127 | 21.36 | 5.60 |
| O | 1 | 2.228 | 32.713 | 48.316 | 82.563 | 129 | 21.70 | 5.70 |
| O | 1 | 2.013 | 35.720 | 49.975 | 83.470 | 153 | 25.48 | 6.73 |
| O | 1 | 1.995 | 30.746 | 47.752 | 82.301 | 123 | 20.42 | 5.40 |
| O | 1 | 1.972 | 39.037 | 52.228 | 84.746 | 187 | 30.61 | 8.18 |
| O | 1 | 1.959 | 39.599 | 52.622 | 84.974 | 193 | 31.50 | 8.44 |
| O | 1 | 2.021 | 28.111 | 46.034 | 81.334 | 97 | 16.51 | 4.30 |
| O | 1 | 2.013 | 35.816 | 50.014 | 83.492 | 154 | 25.57 | 6.75 |
| Mg | 1 | 1.977 | 30.686 | 47.571 | 82.188 | 182 | 13.44 | 3.54 |
| Mg | 1 | 1.974 | 31.501 | 48.122 | 82.497 | 194 | 14.28 | 3.78 |
| Mg | 1 | 1.980 | 30.918 | 47.731 | 82.277 | 185 | 13.69 | 3.61 |
| Mg | 1 | 1.992 | 30.481 | 47.400 | 82.088 | 178 | 13.18 | 3.46 |
| Mg | 1 | 1.979 | 30.773 | 47.626 | 82.219 | 183 | 13.53 | 3.56 |
| Mg | 1 | 1.988 | 30.616 | 47.490 | 82.136 | 180 | 13.32 | 3.50 |
| Zn | 1 | 1.987 | 16.893 | 41.746 | 79.081 | 160 | 1.73 | 0.44 |
| Zn | 1 | 1.959 | 17.183 | 41.930 | 79.181 | 170 | 1.84 | 0.47 |
| Zn | 1 | 1.972 | 17.141 | 41.894 | 79.161 | 168 | 1.82 | 0.47 |
| Zn | 1 | 1.970 | 17.162 | 41.890 | 79.158 | 168 | 1.81 | 0.47 |
| Zn | 1 | 1.969 | 17.140 | 41.895 | 79.161 | 168 | 1.82 | 0.47 |
| Zn | 1 | 1.960 | 17.233 | 41.971 | 79.205 | 173 | 1.86 | 0.48 |
| Cd | 1 | 2.202 | 12.927 | 40.514 | 78.440 | 159 | 0.59 | 0.15 |
| Cd | 1 | 2.205 | 12.650 | 40.460 | 78.413 | 154 | 0.57 | 0.15 |
| Cd | 1 | 2.227 | 12.385 | 40.335 | 78.347 | 142 | 0.53 | 0.13 |
| Cd | 1 | 2.203 | 12.720 | 40.462 | 78.414 | 154 | 0.57 | 0.15 |
| Cd | 1 | 2.192 | 12.998 | 40.631 | 78.504 | 170 | 0.63 | 0.16 |
| Cd | 1 | 2.201 | 13.033 | 40.553 | 78.461 | 162 | 0.61 | 0.15 |
| Cd | 1 | 2.227 | 12.873 | 40.487 | 78.426 | 156 | 0.58 | 0.15 |
| Cd | 1 | 2.228 | 12.773 | 40.463 | 78.413 | 154 | 0.57 | 0.15 |
| Cd | 1 | 2.228 | 12.877 | 40.503 | 78.434 | 158 | 0.59 | 0.15 |
| Cd | 1 | 2.228 | 12.783 | 40.469 | 78.417 | 154 | 0.58 | 0.15 |
| Cd | 1 | 2.227 | 13.208 | 40.576 | 78.472 | 164 | 0.61 | 0.16 |
| Cd | 1 | 2.204 | 13.067 | 40.563 | 78.466 | 163 | 0.61 | 0.16 |
| Ba | 1 | 2.585 | 9.991 | 39.813 | 78.080 | 115 | 0.29 | 0.07 |
| Ba | 1 | 2.781 | 9.740 | 39.736 | 78.040 | 106 | 0.27 | 0.07 |
| Ba | 1 | 2.783 | 9.726 | 39.721 | 78.032 | 104 | 0.26 | 0.07 |
| Ba | 1 | 2.654 | 9.938 | 39.755 | 78.049 | 108 | 0.27 | 0.07 |
| Ba | 1 | 2.767 | 9.846 | 39.757 | 78.051 | 108 | 0.27 | 0.07 |
| Ba | 1 | 2.786 | 9.777 | 39.743 | 78.044 | 107 | 0.27 | 0.07 |

### Limits

As a test, six supercells were drawn from the harmonic phonons' own distribution of displacements, with zero-point motion. This is the rms force that the harmonic constants miss in them, as a share of the whole, at the first of 100, 300 and 600 K where it passes 40%. The test's supercell is smaller than the phonons', and has harmonic constants of its own. A large share need not shift an element's mean frequency much.

| T (K) | All atoms of S67 | O | Mg | Zn | Cd | Ba |
| --- | --- | --- | --- | --- | --- | --- |
| 600 | 44% | 43% | 51% | 48% | 39% | 35% |

The motion is harmonic, so the peaks are symmetric. These values have no error bar of their own. With the force constants interpolated between the supercell's own wave vectors, S67 has imaginary modes down to 0.56i THz, which are left out of any sum that meets them. At Γ, where nothing is interpolated, the lowest is 0.56i THz. So the structure may distort when cold, and values that hang on the lowest modes are unsure. In S67 44% of the rms force at 600 K isn't harmonic, so its values at that temperature and above are rough. No separate long-range electric term is added to the phonons, so the splitting of longitudinal from transverse optical modes is missing at Γ and rough near it. Neutrons are strongly absorbed by natural Cd, and that absorption is left out.

## Carrier masses of BaMgZnCd2O5 (S67)

The bands are VASP's, in r²SCAN, with a Hubbard U where the polymorph has one.

The values are those of state S67, which stands for the polymorph.

### The bands

The cell, in Å, is the one relaxed in r²SCAN+rVV10, with 60 atoms. Tensors below are in its Cartesian frame, directions in square brackets are the nearest short multiples of its vectors, within 8°, and k-points are fractions of its reciprocal vectors.

```
    3.4865     0.0000     0.0000
    0.0000     4.4539     0.0000
   -0.0017     0.0000    52.4984
```

The density was found in r²SCAN without spin–orbit coupling, in VASP, with plane waves to 500 eV on a 7×6×2 mesh. rVV10, which serves the forces, is left out.

VASP printed these iterations, with the energy, its change and the residuals:

```
       N       E                     dE             d eps       ncg     rms          rms(c)
DAV:   1    -0.783368295908E+03   -0.78337E+03   -0.13184E+01 28008   0.226E+01    0.540E+00
DAV:   2    -0.783223160888E+03    0.14514E+00   -0.18496E+00 28088   0.136E+01    0.295E+00
DAV:   3    -0.783204779868E+03    0.18381E-01   -0.20897E-01 30344   0.380E+00    0.132E+00
DAV:   4    -0.783199391354E+03    0.53885E-02   -0.56996E-02 31624   0.235E+00    0.380E-01
DAV:   5    -0.783202253541E+03   -0.28622E-02   -0.40758E-02 30832   0.101E+00    0.209E-01
DAV:   6    -0.783202416342E+03   -0.16280E-03   -0.52152E-03 30128   0.379E-01    0.130E-01
DAV:   7    -0.783202439393E+03   -0.23051E-04   -0.72059E-04 20264   0.200E-01    0.855E-02
DAV:   8    -0.783202385909E+03    0.53484E-04   -0.12587E-04 14808   0.191E-01    0.299E-02
DAV:   9    -0.783202374727E+03    0.11182E-04   -0.63285E-05 13000   0.111E-01
   1 F= -.78320237E+03 E0= -.78320237E+03  d E =-.800311E-25
```

Transport needs the bands' slopes within a few kT of each edge, which a uniform mesh smooths over where a valley is narrow. So the levels were found on a 12×10×2 mesh. No band bends sharply enough near an edge to need a finer spacing there. The mesh has 84 distinct k-points. 32 valence and 3 conduction bands come within 1.2 eV of the edges, and BoltzTraP2 fitted each by a Fourier series that reaches 194 Å in real space. The density, the levels and the fit took 12530 s on 16 CPUs (AMD EPYC).

These are the levels in eV that VASP returned at the 56 k-points that come nearest to either edge, with the nearest first. V1 is the highest valence level and C1 the lowest conduction level.

| k | V3 | V2 | V1 | C1 | C2 | C3 |
| --- | --- | --- | --- | --- | --- | --- |
| (0.5, 0.5, 0) | 4.4738 | 4.4919 | 4.6954 | 7.2066 | 7.9156 | 7.9680 |
| (0.5, 0.5, 0.5) | 4.4737 | 4.4918 | 4.6953 | 7.2066 | 7.9156 | 7.9680 |
| (0, 0, 0) | 4.1824 | 4.2067 | 4.2829 | 5.1667 | 5.5593 | 5.6666 |
| (0, 0, 0.5) | 4.1824 | 4.2068 | 4.2829 | 5.1670 | 5.5566 | 5.6692 |
| (0.417, 0.5, 0) | 4.4431 | 4.4492 | 4.6684 | 7.3595 | 8.0120 | 8.0559 |
| (0.417, 0.5, 0.5) | 4.4430 | 4.4492 | 4.6684 | 7.3595 | 8.0120 | 8.0559 |
| (0.333, 0.5, 0) | 4.3570 | 4.4036 | 4.5951 | 7.7356 | 8.2558 | 8.2868 |
| (0.333, 0.5, 0.5) | 4.3570 | 4.4035 | 4.5949 | 7.7356 | 8.2557 | 8.2868 |
| (0.5, 0.4, 0.5) | 4.3304 | 4.3780 | 4.5448 | 7.3381 | 8.0311 | 8.0736 |
| (0.5, 0.4, 0) | 4.3304 | 4.3780 | 4.5447 | 7.3381 | 8.0311 | 8.0736 |
| (0.417, 0.4, 0) | 4.3555 | 4.3613 | 4.5389 | 7.4643 | 8.0961 | 8.0992 |
| (0.417, 0.4, 0.5) | 4.3556 | 4.3613 | 4.5389 | 7.4643 | 8.0966 | 8.0987 |
| (0.333, 0.4, 0) | 4.2948 | 4.3321 | 4.5092 | 7.7618 | 8.2138 | 8.2424 |
| (0.333, 0.4, 0.5) | 4.2947 | 4.3321 | 4.5092 | 7.7618 | 8.2138 | 8.2424 |
| (0.25, 0.5, 0) | 4.2879 | 4.3378 | 4.4846 | 8.1519 | 8.5271 | 8.5618 |
| (0.25, 0.5, 0.5) | 4.2879 | 4.3378 | 4.4846 | 8.1519 | 8.5271 | 8.5618 |
| (0.25, 0.4, 0) | 4.2220 | 4.2837 | 4.4430 | 8.0396 | 8.3041 | 8.3162 |
| (0.25, 0.4, 0.5) | 4.2219 | 4.2837 | 4.4430 | 8.0395 | 8.3041 | 8.3162 |
| (0, 0.1, 0) | 4.0836 | 4.1795 | 4.2355 | 5.4202 | 5.7684 | 5.8534 |
| (0, 0.1, 0.5) | 4.0837 | 4.1795 | 4.2355 | 5.4203 | 5.7672 | 5.8548 |
| (0.083, 0, 0) | 4.0739 | 4.0949 | 4.1469 | 5.4534 | 5.8067 | 5.8793 |
| (0.083, 0, 0.5) | 4.0739 | 4.0949 | 4.1469 | 5.4535 | 5.8054 | 5.8807 |
| (0, 0.5, 0.5) | 4.2432 | 4.3158 | 4.3540 | 8.5345 | 8.6411 | 8.7343 |
| (0, 0.5, 0) | 4.2431 | 4.3157 | 4.3539 | 8.5345 | 8.6411 | 8.7343 |
| (0.167, 0.5, 0.5) | 4.2776 | 4.2924 | 4.3500 | 8.4317 | 8.6738 | 8.7424 |
| (0.167, 0.5, 0) | 4.2776 | 4.2923 | 4.3499 | 8.4317 | 8.6738 | 8.7424 |
| (0.167, 0.4, 0) | 4.2086 | 4.2461 | 4.3446 | 8.1340 | 8.1866 | 8.2853 |
| (0.167, 0.4, 0.5) | 4.2086 | 4.2462 | 4.3446 | 8.1340 | 8.1866 | 8.2853 |
| (0.083, 0.5, 0) | 4.2541 | 4.2958 | 4.3282 | 8.5262 | 8.6669 | 8.7642 |
| (0.083, 0.5, 0.5) | 4.2542 | 4.2959 | 4.3282 | 8.5262 | 8.6669 | 8.7642 |
| (0, 0.4, 0) | 4.2399 | 4.2492 | 4.2911 | 7.9702 | 8.0416 | 8.1194 |
| (0, 0.4, 0.5) | 4.2399 | 4.2492 | 4.2911 | 7.9701 | 8.0416 | 8.1194 |
| (0.083, 0.4, 0) | 4.2278 | 4.2658 | 4.2683 | 8.0340 | 8.0833 | 8.1753 |
| (0.083, 0.4, 0.5) | 4.2278 | 4.2658 | 4.2683 | 8.0339 | 8.0833 | 8.1753 |
| (0.25, 0.3, 0) | 4.0871 | 4.1148 | 4.2676 | 7.7047 | 7.7635 | 7.8701 |
| (0.25, 0.3, 0.5) | 4.0871 | 4.1148 | 4.2676 | 7.7047 | 7.7635 | 7.8701 |
| (0.333, 0.3, 0) | 4.0715 | 4.0802 | 4.2495 | 7.7924 | 8.1220 | 8.1276 |
| (0.333, 0.3, 0.5) | 4.0714 | 4.0802 | 4.2495 | 7.7924 | 8.1219 | 8.1277 |
| (0.167, 0.3, 0) | 4.1056 | 4.1232 | 4.2407 | 7.3886 | 7.4894 | 7.5631 |
| (0.167, 0.3, 0.5) | 4.1056 | 4.1232 | 4.2406 | 7.3886 | 7.4894 | 7.5631 |
| (0.083, 0.1, 0) | 4.0337 | 4.1123 | 4.2140 | 5.6621 | 5.9850 | 6.0413 |
| (0.083, 0.1, 0.5) | 4.0337 | 4.1124 | 4.2140 | 5.6621 | 5.9842 | 6.0422 |
| (0.417, 0.3, 0) | 4.0284 | 4.0711 | 4.1925 | 7.7406 | 8.2805 | 8.3159 |
| (0.417, 0.3, 0.5) | 4.0284 | 4.0712 | 4.1925 | 7.7406 | 8.2805 | 8.3159 |
| (0.083, 0.3, 0) | 4.0941 | 4.1232 | 4.1902 | 7.1151 | 7.2787 | 7.3133 |
| (0.083, 0.3, 0.5) | 4.0942 | 4.1232 | 4.1902 | 7.1151 | 7.2787 | 7.3133 |
| (0.083, 0.2, 0) | 4.0050 | 4.1117 | 4.1755 | 6.2582 | 6.5152 | 6.5300 |
| (0.083, 0.2, 0.5) | 4.0050 | 4.1116 | 4.1755 | 6.2583 | 6.5148 | 6.5304 |
| (0.167, 0.2, 0) | 3.9939 | 4.0819 | 4.1575 | 6.6872 | 6.8771 | 6.9130 |
| (0.167, 0.2, 0.5) | 3.9939 | 4.0819 | 4.1575 | 6.6872 | 6.8771 | 6.9131 |
| (0, 0.3, 0.5) | 4.0632 | 4.1376 | 4.1538 | 7.0149 | 7.1921 | 7.2169 |
| (0, 0.3, 0) | 4.0631 | 4.1375 | 4.1537 | 7.0149 | 7.1921 | 7.2168 |
| (0.5, 0.3, 0) | 3.9657 | 4.0638 | 4.1510 | 7.6952 | 8.3510 | 8.3765 |
| (0.5, 0.3, 0.5) | 3.9657 | 4.0638 | 4.1510 | 7.6952 | 8.3510 | 8.3765 |
| (0, 0.2, 0.5) | 4.0009 | 4.1096 | 4.1154 | 6.0965 | 6.3617 | 6.3936 |
| (0, 0.2, 0) | 4.0008 | 4.1096 | 4.1153 | 6.0965 | 6.3621 | 6.3932 |

BoltzTraP2 returned 4.6951 eV for the valence band's top and 5.1667 eV for the conduction band's bottom. Their difference is a gap of 0.472 eV, against 0.598 eV in the run that relaxed the cell, which had rVV10 and other settings. A semilocal gap is too narrow, and a hybrid functional widens it by mixing in exact exchange. In separate runs in our DFT code, the dielectric-dependent hybrid of r²SCAN made this state's gap 1.568 eV wider than r²SCAN did, so for transport the two sides were moved that much further apart. That matters only for carriers that heat excites across it, and leaves the masses as they are.

A series can swing between its points, so 40 further k-points beside the edges were calculated and kept out of the fit:

| k | V1 calculated | V1 fitted | C1 calculated | C1 fitted |
| --- | --- | --- | --- | --- |
| (0.002, −0.007, −0.022) | 4.2825 | 4.2825 | 5.1683 | 5.1683 |
| (−0.013, −0.005, 0.056) | 4.2792 | 4.2788 | 5.1754 | 5.1754 |
| (−0.008, 0.019, −0.141) | 4.2798 | 4.2799 | 5.1794 | 5.1795 |
| (−0.034, 0.035, 0.114) | 4.2584 | 4.2566 | 5.2507 | 5.2509 |
| (0.002, −0.007, 0.479) | 4.2825 | 4.2825 | 5.1686 | 5.1686 |
| (−0.013, −0.005, −0.444) | 4.2792 | 4.2788 | 5.1756 | 5.1756 |
| (−0.008, 0.019, 0.359) | 4.2798 | 4.2799 | 5.1796 | 5.1796 |
| (−0.034, 0.035, −0.387) | 4.2584 | 4.2566 | 5.2509 | 5.2510 |
| (0.002, 0.093, −0.022) | 4.2418 | 4.2426 | 5.3868 | 5.3868 |
| (−0.013, 0.095, 0.056) | 4.2403 | 4.2405 | 5.4019 | 5.4020 |
| (−0.008, 0.119, −0.141) | 4.2173 | 4.2138 | 5.5236 | 5.5235 |
| (−0.034, 0.135, 0.114) | 4.2085 | 4.2003 | 5.6562 | 5.6565 |
| (0.002, 0.093, 0.479) | 4.2418 | 4.2426 | 5.3869 | 5.3869 |
| (−0.013, 0.095, −0.444) | 4.2404 | 4.2405 | 5.4020 | 5.4021 |
| (−0.008, 0.119, 0.359) | 4.2173 | 4.2138 | 5.5237 | 5.5235 |
| (−0.034, 0.135, −0.387) | 4.2085 | 4.2003 | 5.6562 | 5.6566 |
| (0.086, −0.007, −0.022) | 4.1415 | 4.1406 | 5.4695 | 5.4696 |
| (0.07, −0.005, 0.056) | 4.1850 | 4.1830 | 5.3772 | 5.3773 |
| (0.075, 0.019, −0.141) | 4.1790 | 4.1734 | 5.4128 | 5.4128 |
| (0.049, 0.035, 0.114) | 4.2390 | 4.2348 | 5.3042 | 5.3042 |
| (0.336, 0.493, −0.022) | 4.5973 | 4.5972 | 7.7233 | 7.7233 |
| (0.32, 0.495, 0.056) | 4.5798 | 4.5804 | 7.8034 | 7.8034 |
| (0.325, −0.481, −0.141) | 4.5829 | 4.5831 | 7.7782 | 7.7781 |
| (0.299, −0.465, 0.114) | 4.5461 | 4.5470 | 7.9102 | 7.9098 |
| (0.419, 0.493, −0.022) | 4.6692 | 4.6692 | 7.3517 | 7.3517 |
| (0.404, 0.495, 0.056) | 4.6593 | 4.6590 | 7.4081 | 7.4081 |
| (0.409, −0.481, −0.141) | 4.6584 | 4.6580 | 7.3925 | 7.3925 |
| (0.383, −0.465, 0.114) | 4.6291 | 4.6278 | 7.5059 | 7.5060 |
| (0.419, 0.493, 0.479) | 4.6692 | 4.6692 | 7.3517 | 7.3517 |
| (0.404, 0.495, −0.444) | 4.6593 | 4.6590 | 7.4081 | 7.4081 |
| (0.409, −0.481, 0.359) | 4.6584 | 4.6580 | 7.3925 | 7.3925 |
| (0.383, −0.465, −0.387) | 4.6291 | 4.6278 | 7.5059 | 7.5060 |
| (−0.498, 0.493, −0.022) | 4.6946 | 4.6946 | 7.2074 | 7.2074 |
| (0.487, 0.495, 0.056) | 4.6943 | 4.6943 | 7.2109 | 7.2110 |
| (0.492, −0.481, −0.141) | 4.6895 | 4.6895 | 7.2130 | 7.2131 |
| (0.466, −0.465, 0.114) | 4.6719 | 4.6720 | 7.2495 | 7.2496 |
| (−0.498, 0.493, 0.479) | 4.6946 | 4.6945 | 7.2074 | 7.2074 |
| (0.487, 0.495, −0.444) | 4.6943 | 4.6942 | 7.2109 | 7.2110 |
| (0.492, −0.481, 0.359) | 4.6895 | 4.6895 | 7.2130 | 7.2131 |
| (0.466, −0.465, −0.387) | 4.6719 | 4.6719 | 7.2495 | 7.2496 |

Over all the bands, weighted by how near each level is to its edge, the root mean square miss is 2.3 meV. The series doesn't overshoot the calculated edges.

### Valleys and band edges

A valley is a minimum of a band's distance from the gap. Minima with a barrier of under 15 meV between them count as one valley, which is placed at a point of symmetry if it holds one, and its depth is that of its lowest point. These lie within 0.3 eV of their edge. Copies are those that symmetry makes, less any that are joined in that way, and more copies or bands hold more carriers at the same energy.

| Carriers | k | Depth (eV) | Copies | Bands |
| --- | --- | --- | --- | --- |
| holes | (0.5, 0.5, 0) | 0.000 | 1 | 1 |
| holes | (0.5, 0.5, 0) | 0.204 | 1 | 1 |
| holes | (0.5, 0.5, 0) | 0.222 | 1 | 1 |
| holes | (0.5, 0.5, 0) | 0.239 | 1 | 1 |
| holes | (0.5, 0.5, 0) | 0.286 | 1 | 1 |
| electrons | (0, 0, 0) | 0.000 | 1 | 1 |

The highest valence band is 1.05 eV wide among the calculated points, and the lowest conduction band 3.74 eV.

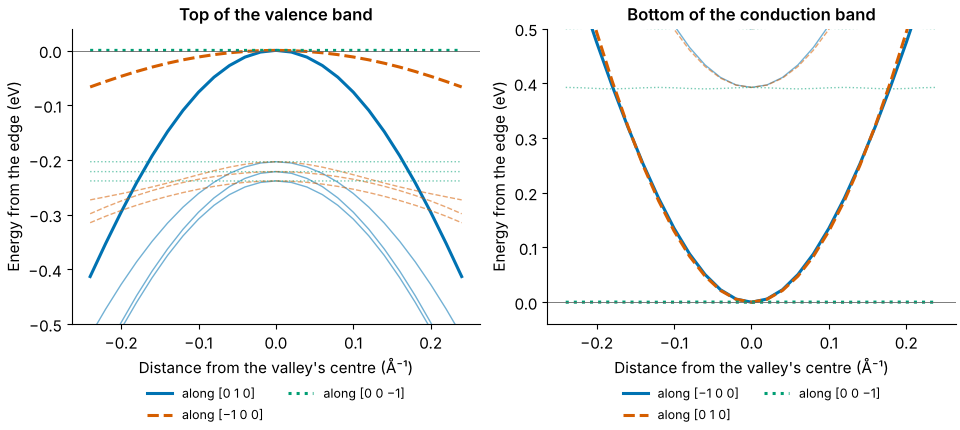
The interpolated bands of BaMgZnCd2O5 (S67) near each edge, in r²SCAN, along the three principal axes of that side's conductivity. Thick lines are the band at the edge, and thin ones any of the next three that come into view. The two panels have their own scales.

The band at the holes' edge, in eV from that edge, through k = (0.5, 0.5, 0):

| Distance (Å⁻¹) | Along [0 1 0] | Along [−1 0 0] | Along [0 0 −1] |
| --- | --- | --- | --- |
| −0.24 | −0.4131 | −0.0666 | 0.0003 |
| −0.22 | −0.3528 | −0.0566 | 0.0003 |
| −0.20 | −0.2954 | −0.0471 | 0.0002 |
| −0.18 | −0.2417 | −0.0383 | 0.0002 |
| −0.16 | −0.1925 | −0.0303 | 0.0002 |
| −0.14 | −0.1482 | −0.0232 | 0.0003 |
| −0.12 | −0.1093 | −0.0170 | 0.0003 |
| −0.10 | −0.0761 | −0.0118 | 0.0003 |
| −0.08 | −0.0487 | −0.0075 | 0.0002 |
| −0.06 | −0.0274 | −0.0041 | 0.0002 |
| −0.04 | −0.0120 | −0.0017 | 0.0002 |
| −0.02 | −0.0028 | −0.0002 | 0.0003 |
| 0.00 | 0.0003 | 0.0003 | 0.0003 |
| 0.02 | −0.0028 | −0.0002 | 0.0003 |
| 0.04 | −0.0120 | −0.0017 | 0.0002 |
| 0.06 | −0.0274 | −0.0041 | 0.0002 |
| 0.08 | −0.0487 | −0.0075 | 0.0002 |
| 0.10 | −0.0761 | −0.0118 | 0.0003 |
| 0.12 | −0.1093 | −0.0170 | 0.0003 |
| 0.14 | −0.1482 | −0.0232 | 0.0003 |
| 0.16 | −0.1925 | −0.0303 | 0.0002 |
| 0.18 | −0.2417 | −0.0383 | 0.0002 |
| 0.20 | −0.2954 | −0.0471 | 0.0002 |
| 0.22 | −0.3528 | −0.0566 | 0.0003 |
| 0.24 | −0.4131 | −0.0666 | 0.0003 |

Its rise is its mean move away from the gap at ±0.04 Å⁻¹, and a parabola has m/mₑ = 3.81 eV Å² × k² over that rise. These masses are the fitted series' at this one point, and the next section's average over all the warm carriers. A rise that is smaller than the fit's miss of 2.3 meV gives only a rough one.

| Along | Rise (meV) | Mass (mₑ) |
| --- | --- | --- |
| [0 1 0] | 12.30 | 0.50 |
| [−1 0 0] | 2.00 | 3.0 |
| [0 0 −1] | 0.10 | flat |

The band at the electrons' edge, in eV from that edge, through k = (0, 0, 0):

| Distance (Å⁻¹) | Along [−1 0 0] | Along [0 1 0] | Along [0 0 −1] |
| --- | --- | --- | --- |
| −0.24 | 0.6462 | 0.6926 | 0.0000 |
| −0.22 | 0.5585 | 0.5895 | 0.0001 |
| −0.20 | 0.4748 | 0.4932 | 0.0002 |
| −0.18 | 0.3955 | 0.4041 | 0.0003 |
| −0.16 | 0.3212 | 0.3228 | 0.0002 |
| −0.14 | 0.2525 | 0.2498 | 0.0001 |
| −0.12 | 0.1902 | 0.1854 | 0.0000 |
| −0.10 | 0.1351 | 0.1301 | 0.0001 |
| −0.08 | 0.0883 | 0.0840 | 0.0002 |
| −0.06 | 0.0506 | 0.0477 | 0.0003 |
| −0.04 | 0.0228 | 0.0214 | 0.0002 |
| −0.02 | 0.0058 | 0.0054 | 0.0001 |
| 0.00 | 0.0000 | 0.0000 | 0.0000 |
| 0.02 | 0.0058 | 0.0054 | 0.0001 |
| 0.04 | 0.0228 | 0.0214 | 0.0002 |
| 0.06 | 0.0506 | 0.0477 | 0.0003 |
| 0.08 | 0.0883 | 0.0840 | 0.0002 |
| 0.10 | 0.1351 | 0.1301 | 0.0001 |
| 0.12 | 0.1902 | 0.1854 | 0.0000 |
| 0.14 | 0.2525 | 0.2498 | 0.0001 |
| 0.16 | 0.3212 | 0.3228 | 0.0002 |
| 0.18 | 0.3955 | 0.4041 | 0.0003 |
| 0.20 | 0.4748 | 0.4932 | 0.0002 |
| 0.22 | 0.5585 | 0.5895 | 0.0001 |
| 0.24 | 0.6462 | 0.6926 | 0.0000 |

Its rises and masses are found in the same way.

| Along | Rise (meV) | Mass (mₑ) |
| --- | --- | --- |
| [−1 0 0] | 22.80 | 0.27 |
| [0 1 0] | 21.40 | 0.28 |
| [0 0 −1] | 0.20 | flat |

### Effective masses

The mass that counts for conduction averages over every valley and band that the carriers occupy. With one time τ between collisions, σ = ne²τ/m, so the calculated σ/τ and n give the tensor 1/m without any knowledge of τ.

For holes at 300 K, BoltzTraP2 returned these densities and conductivities, with σ/τ in 10¹⁶ S/(m s):

| Fermi level into the band (eV) | Holes per cm³ | xx | xy | xz | yy | yz | zz |
| --- | --- | --- | --- | --- | --- | --- | --- |
| −0.200 | 1.18×10¹⁶ | 0.0094 | 0.0000 | 0.0000 | 0.0626 | 0.0000 | 0.0000 |
| −0.180 | 2.57×10¹⁶ | 0.0204 | 0.0000 | 0.0000 | 0.1357 | 0.0000 | 0.0000 |
| −0.160 | 5.56×10¹⁶ | 0.0442 | 0.0000 | 0.0000 | 0.2939 | 0.0000 | 0.0000 |
| −0.140 | 1.20×10¹⁷ | 0.0958 | 0.0000 | 0.0000 | 0.6362 | 0.0000 | 0.0000 |
| −0.120 | 2.60×10¹⁷ | 0.2070 | 0.0000 | 0.0000 | 1.3755 | 0.0000 | 0.0000 |
| −0.100 | 5.61×10¹⁷ | 0.4462 | 0.0000 | 0.0000 | 2.9645 | 0.0000 | 0.0000 |
| −0.080 | 1.20×10¹⁸ | 0.9551 | 0.0000 | 0.0000 | 6.3480 | 0.0000 | 0.0000 |
| −0.060 | 2.54×10¹⁸ | 2.0166 | 0.0000 | 0.0000 | 13.4112 | 0.0000 | 0.0000 |
| −0.040 | 5.24×10¹⁸ | 4.1431 | 0.0000 | 0.0000 | 27.5904 | 0.0000 | 0.0000 |
| −0.020 | 1.03×10¹⁹ | 8.1030 | 0.0000 | 0.0000 | 54.0996 | 0.0000 | 0.0000 |
| 0.000 | 1.90×10¹⁹ | 14.6727 | 0.0000 | 0.0000 | 98.4192 | 0.0000 | 0.0001 |
| +0.020 | 3.18×10¹⁹ | 24.0755 | 0.0000 | 0.0000 | 162.6720 | 0.0000 | 0.0001 |
| +0.040 | 4.85×10¹⁹ | 35.6987 | 0.0000 | 0.0000 | 243.5260 | 0.0000 | 0.0001 |
| +0.060 | 6.84×10¹⁹ | 48.5809 | 0.0000 | 0.0000 | 334.7590 | 0.0000 | 0.0002 |
| +0.080 | 9.07×10¹⁹ | 62.0777 | 0.0000 | 0.0000 | 431.1060 | 0.0000 | 0.0003 |

Between those rows, the 1.0×10¹⁷ holes per cm³ of a net doping of 10¹⁷ have this σ/τ, in the same unit:

```
    0.0796     0.0000     0.0000
    0.0000     0.5285     0.0000
    0.0000     0.0000     0.0000
```

Dividing by ne²/mₑ = 0.2818, also in that unit, gives 1/m in 1/mₑ:

```
    0.282     0.000     0.000
    0.000     1.875     0.000
    0.000     0.000     0.000
```

Its principal masses are 0.53 along [0 1 0], 3.5 along [1 0 0] and over 30 along [0 0 1]. The conductivity mass of grains side by side is their harmonic mean, 1.39 mₑ. The Fermi level lies 0.145 eV from the edge, inside the gap, where one parabolic band of free electrons would hold 9.25×10¹⁶ per cm³. The density-of-states mass is therefore (1.00×10¹⁷/9.25×10¹⁶)^(2/3) = 1.05 mₑ.

With four different tenths of the k-points left out of the fit, though never the two at the edges, the conductivity mass is 1.390, 1.391, 1.390 and 1.389. Its largest change, 9.2×10⁻⁴ mₑ, is taken as the error from the sampling.

For electrons at 300 K, BoltzTraP2 returned these densities and conductivities, with σ/τ in 10¹⁶ S/(m s):

| Fermi level into the band (eV) | Electrons per cm³ | xx | xy | xz | yy | yz | zz |
| --- | --- | --- | --- | --- | --- | --- | --- |
| −0.160 | 1.19×10¹⁶ | 0.1207 | 0.0000 | 0.0000 | 0.1146 | 0.0000 | 0.0000 |
| −0.140 | 2.59×10¹⁶ | 0.2612 | 0.0000 | 0.0000 | 0.2482 | 0.0000 | 0.0000 |
| −0.120 | 5.59×10¹⁶ | 0.5647 | 0.0000 | 0.0000 | 0.5366 | 0.0000 | 0.0000 |
| −0.100 | 1.21×10¹⁷ | 1.2172 | 0.0000 | 0.0000 | 1.1566 | 0.0000 | 0.0000 |
| −0.080 | 2.58×10¹⁷ | 2.6065 | 0.0000 | 0.0000 | 2.4772 | 0.0000 | 0.0000 |
| −0.060 | 5.46×10¹⁷ | 5.5076 | 0.0000 | 0.0000 | 5.2356 | 0.0000 | 0.0001 |
| −0.040 | 1.12×10¹⁸ | 11.3341 | 0.0000 | 0.0000 | 10.7799 | 0.0000 | 0.0002 |
| −0.020 | 2.21×10¹⁸ | 22.2368 | 0.0000 | 0.0000 | 21.1724 | 0.0000 | 0.0003 |
| 0.000 | 4.04×10¹⁸ | 40.4937 | 0.0000 | 0.0000 | 38.6321 | 0.0000 | 0.0003 |
| +0.020 | 6.73×10¹⁸ | 67.0361 | 0.0000 | 0.0000 | 64.1494 | 0.0000 | 0.0004 |
| +0.040 | 1.02×10¹⁹ | 100.5940 | 0.0000 | 0.0000 | 96.6171 | 0.0000 | 0.0003 |
| +0.060 | 1.42×10¹⁹ | 138.6860 | 0.0000 | 0.0000 | 133.6990 | 0.0000 | 0.0003 |
| +0.080 | 1.85×10¹⁹ | 179.0440 | 0.0000 | 0.0001 | 173.2760 | 0.0000 | 0.0002 |
| +0.100 | 2.31×10¹⁹ | 220.1770 | 0.0000 | 0.0001 | 214.0900 | 0.0000 | 0.0001 |
| +0.120 | 2.78×10¹⁹ | 261.2880 | 0.0000 | 0.0001 | 255.5010 | 0.0000 | 0.0001 |
| +0.140 | 3.25×10¹⁹ | 301.9990 | 0.0000 | 0.0001 | 297.1530 | 0.0000 | 0.0001 |

Between those rows, the 1.0×10¹⁷ electrons per cm³ of a net doping of 10¹⁷ have this σ/τ, in the same unit:

```
    1.0101     0.0000     0.0000
    0.0000     0.9598     0.0000
    0.0000     0.0000     0.0000
```

Dividing by ne²/mₑ = 0.2818, also in that unit, gives 1/m in 1/mₑ:

```
    3.584     0.000     0.000
    0.000     3.406     0.000
    0.000     0.000     0.000
```

Its principal masses are 0.28 along [1 0 0], 0.29 along [0 1 0] and over 30 along [0 0 1]. The conductivity mass of grains side by side is their harmonic mean, 0.429 mₑ. The Fermi level lies 0.104 eV from the edge, inside the gap, where one parabolic band of free electrons would hold 4.39×10¹⁷ per cm³. The density-of-states mass is therefore (1.00×10¹⁷/4.39×10¹⁷)^(2/3) = 0.373 mₑ.

With four different tenths of the k-points left out of the fit, though never the two at the edges, the conductivity mass is 0.4292, 0.4372, 0.4293 and 0.4280. Its largest change, 0.0081 mₑ, is taken as the error from the sampling. BoltzTraP2's four fits and sums, for both carriers, took 36 s on 4 CPUs (Intel Xeon @ 2.80GHz).

Hotter carriers reach further from the edge, where a band is no longer a parabola and other valleys begin:

| Carriers | T (K) | Lightest | Middle | Heaviest | Conductivity mass | Density-of-states mass |
| --- | --- | --- | --- | --- | --- | --- |
| holes | 300 | 0.533 | 3.54 | over 30 | 1.39 | 1.05 |
| holes | 600 | 0.597 | 4.04 | over 30 | 1.56 | 0.905 |
| holes | 900 | 0.688 | 4.81 | over 30 | 1.81 | 0.953 |
| electrons | 300 | 0.279 | 0.294 | over 30 | 0.429 | 0.373 |
| electrons | 600 | 0.291 | 0.301 | over 30 | 0.444 | 0.301 |
| electrons | 900 | 0.303 | 0.308 | over 30 | 0.458 | 0.268 |

### The undoped crystal

A band holds carriers as N = 2(m kT/2πħ²)^(3/2) levels at its edge would, with m the density-of-states mass above. Heat then excites nᵢ = √(N_c N_v) exp(−E_g/2kT) of each kind. The gap is 0.472 + 1.568 = 2.040 eV, with the correction from the dielectric-dependent hybrid of r²SCAN, and is kept at its value for atoms at rest. Hybrids differ in how much exact exchange they mix in, and so in the gap. In the calculation of this polymorph's optics, HSE06 widens it by 1.508 − 0.558 = 0.950 eV. That would multiply nᵢ at 300 K by exp((1.568 − 0.950) eV/2kT), which is about 1.6×10⁵, and shows how uncertain nᵢ is.

| T (K) | N_c (per cm³) | N_v (per cm³) | E_g/2kT | nᵢ (per cm³) | Fermi level above the valence top (eV) |
| --- | --- | --- | --- | --- | --- |
| 300 | 5.72×10¹⁸ | 2.71×10¹⁹ | 39.45 | 91.9 | 1.040 |
| 600 | 1.17×10¹⁹ | 6.11×10¹⁹ | 19.72 | 7.27×10¹⁰ | 1.062 |
| 900 | 1.81×10¹⁹ | 1.21×10²⁰ | 13.15 | 9.11×10¹³ | 1.094 |

### The Hall effect

With one kind of carrier alone, a Hall measurement gives n/r in place of the carriers' density n. With one time between collisions, the factor r is 1 for a single parabolic band, and departs from it where bands are warped or where light and heavy carriers conduct together. The sums were taken on a mesh of 147×125×9. For each carrier, S is the sum of v²(−∂f/∂E) along an axis, in 1/mₑ, and A is that of the slopes times the band's curvature in the plane of two axes, in 1/mₑ². For a field along axis 3, r₃ = A₁₂/(S₁S₂), and likewise for the others. None is given where the carriers would have to move along an axis with a mass over 3, since they would hop. A time that changes with energy would raise r. The fit and these sums took 15 s on 16 CPUs (Intel Xeon @ 2.80GHz).

For electrons, axes 1, 2 and 3 lie along [−1 0 0], [0 −1 0] and [0 0 1].

| T (K) | Per cm³ | S₁ | S₂ | S₃ | A₂₃ | A₁₃ | A₁₂ | r₃ |
| --- | --- | --- | --- | --- | --- | --- | --- | --- |
| 300 | 10¹⁷ | 3.589 | 3.406 | 5.697×10⁻⁵ | 2.533×10⁻⁴ | 2.707×10⁻⁴ | 12.23 | 1.00 |
| 300 | 10¹⁹ | 3.508 | 3.360 | 1.198×10⁻⁵ | 5.910×10⁻⁵ | 6.347×10⁻⁵ | 11.79 | 1.00 |
| 300 | 10²⁰ | 2.808 | 2.984 | 1.079×10⁻⁴ | 4.034×10⁻⁴ | 4.423×10⁻⁴ | 8.380 | 1.00 |
| 600 | 10¹⁷ | 3.440 | 3.324 | 1.930×10⁻⁵ | 8.767×10⁻⁵ | 9.394×10⁻⁵ | 11.46 | 1.00 |
| 600 | 10¹⁹ | 3.376 | 3.289 | 9.190×10⁻⁶ | 4.179×10⁻⁵ | 4.498×10⁻⁵ | 11.12 | 1.00 |
| 600 | 10²⁰ | 2.805 | 2.966 | 7.489×10⁻⁵ | 2.706×10⁻⁴ | 2.965×10⁻⁴ | 8.331 | 1.00 |
| 900 | 10¹⁷ | 3.304 | 3.249 | 1.600×10⁻⁵ | 6.651×10⁻⁵ | 7.158×10⁻⁵ | 10.78 | 1.00 |
| 900 | 10¹⁹ | 3.248 | 3.218 | 1.407×10⁻⁵ | 5.550×10⁻⁵ | 5.991×10⁻⁵ | 10.49 | 1.00 |

### Limits

A mass's error bar is its largest change when a tenth of the k-points is left out of the fit. That covers the sampling alone, and not the functional or the model. Along [1 0 0] and [0 0 1] the holes' mass is over 3, so their motion that way would be by hopping, and band transport's values along it aren't to be believed. Along [0 0 1] the electrons' mass is over 3, so their motion that way would be by hopping, and band transport's values along it aren't to be believed. No Boltzmann mobility is given. It would need the static permittivity and the elastic constants of this cell from DFT. Whether the crystal can be doped is a question for its defects.

## Thermoelectric transport in BaMgZnCd2O5 (S67)

The bands are VASP's, in r²SCAN, with a Hubbard U where the polymorph has one.

The values are those of state S67, which stands for the polymorph. The bands, and any rates of scattering, are those of the calculation of the carriers.

### From the bands alone

The Seebeck coefficient S is the mean entropy that a carrier takes with it, over its charge. It depends on how the time between collisions changes with energy, and not on its size, so with few carriers, all of one kind, the bands nearly settle it. Rigid bands are filled to each doping. Two simple models show how much it hangs on the scattering: one time for all carriers, and a rate in proportion to the density of states, as sound waves give. σ/τ is the conductivity for each second of that one time. A mean S is tr(σS)/tr σ, in which each direction counts by its conductivity, so off-diagonal terms can put it outside the three entries shown. The second model's rate can turn the sign of S, which is that model's doing and no prediction. Where heat excites about as many carriers as the doping gives, electrons and holes cancel in S, which then hangs on the gap and on the ratio of their times.

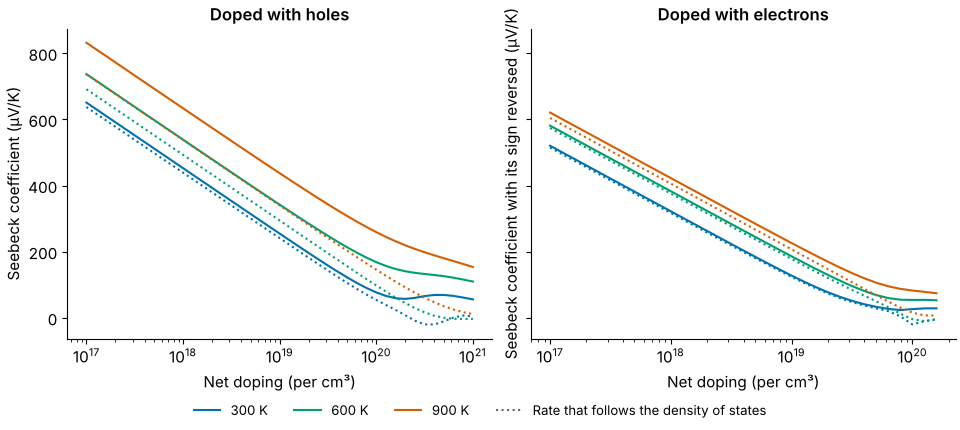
The Seebeck coefficient of BaMgZnCd2O5 (S67) from its bands alone, for grains side by side. Solid lines give every carrier the same time between collisions, and dotted ones a rate of scattering in proportion to the density of states.

With holes, BoltzTraP2's sums give the following, with S in μV/K:

| T (K) | Net doping per cm³ | Fermi level into the band (eV) | S xx | S yy | S zz | Mean S | Mean S in the second model | σ/τ (S/(m s)) |
| --- | --- | --- | --- | --- | --- | --- | --- | --- |
| 300 | 10¹⁷ | −0.145 | +648 | +652 | +560 | +651 | +637 | 2.03×10¹⁵ |
| 300 | 3×10¹⁷ | −0.116 | +553 | +557 | +466 | +556 | +543 | 6.08×10¹⁵ |
| 300 | 10¹⁸ | −0.085 | +450 | +453 | +364 | +453 | +439 | 2.02×10¹⁶ |
| 300 | 3×10¹⁸ | −0.055 | +355 | +359 | +273 | +358 | +344 | 6.06×10¹⁶ |
| 300 | 10¹⁹ | −0.021 | +252 | +255 | +187 | +255 | +241 | 2.01×10¹⁷ |
| 300 | 3×10¹⁹ | +0.018 | +159 | +163 | +153 | +162 | +147 | 5.89×10¹⁷ |
| 300 | 10²⁰ | +0.088 | +77 | +77 | +51 | +77 | +54 | 1.79×10¹⁸ |
| 300 | 3×10²⁰ | +0.204 | +69 | +64 | +100 | +64 | −18 | 4.52×10¹⁸ |
| 300 | 10²¹ | +0.329 | +36 | +59 | +344 | +56 | +4 | 1.37×10¹⁹ |
| 600 | 10¹⁷ | −0.332 | +735 | +737 | +841 | +737 | +691 | 1.81×10¹⁵ |
| 600 | 3×10¹⁷ | −0.275 | +640 | +643 | +747 | +643 | +597 | 5.42×10¹⁵ |
| 600 | 10¹⁸ | −0.212 | +537 | +539 | +645 | +539 | +493 | 1.81×10¹⁶ |
| 600 | 3×10¹⁸ | −0.155 | +443 | +445 | +554 | +445 | +398 | 5.41×10¹⁶ |
| 600 | 10¹⁹ | −0.090 | +340 | +343 | +464 | +342 | +294 | 1.79×10¹⁷ |
| 600 | 3×10¹⁹ | −0.025 | +250 | +252 | +406 | +252 | +200 | 5.27×10¹⁷ |
| 600 | 10²⁰ | +0.062 | +167 | +169 | +408 | +168 | +98 | 1.65×10¹⁸ |
| 600 | 3×10²⁰ | +0.170 | +124 | +135 | +518 | +133 | +19 | 4.41×10¹⁸ |
| 600 | 10²¹ | +0.303 | +84 | +113 | +401 | +110 | −3 | 1.28×10¹⁹ |
| 900 | 10¹⁷ | −0.551 | +822 | +833 | +1203 | +832 | +736 | 1.56×10¹⁵ |
| 900 | 3×10¹⁷ | −0.465 | +727 | +739 | +1108 | +737 | +642 | 4.68×10¹⁵ |
| 900 | 10¹⁸ | −0.372 | +624 | +635 | +1004 | +634 | +538 | 1.56×10¹⁶ |
| 900 | 3×10¹⁸ | −0.286 | +529 | +541 | +910 | +540 | +443 | 4.67×10¹⁶ |
| 900 | 10¹⁹ | −0.191 | +427 | +439 | +808 | +437 | +340 | 1.55×10¹⁷ |
| 900 | 3×10¹⁹ | −0.102 | +337 | +349 | +716 | +347 | +246 | 4.59×10¹⁷ |
| 900 | 10²⁰ | +0.005 | +247 | +261 | +618 | +259 | +146 | 1.47×10¹⁸ |
| 900 | 3×10²⁰ | +0.119 | +184 | +203 | +519 | +200 | +64 | 4.05×10¹⁸ |
| 900 | 10²¹ | +0.263 | +137 | +156 | +378 | +154 | +11 | 1.17×10¹⁹ |

With four different tenths of the k-points left out of the fit, the mean S at 300 K and 10¹⁹ holes per cm³ is +254.8, +254.8, +254.8 and +254.7.

With electrons, BoltzTraP2's sums give the following, with S in μV/K:

| T (K) | Net doping per cm³ | Fermi level into the band (eV) | S xx | S yy | S zz | Mean S | Mean S in the second model | σ/τ (S/(m s)) |
| --- | --- | --- | --- | --- | --- | --- | --- | --- |
| 300 | 10¹⁷ | −0.104 | −520 | −521 | −387 | −521 | −515 | 6.57×10¹⁵ |
| 300 | 3×10¹⁷ | −0.076 | −425 | −427 | −291 | −426 | −420 | 1.97×10¹⁶ |
| 300 | 10¹⁸ | −0.043 | −321 | −323 | −185 | −322 | −317 | 6.56×10¹⁶ |
| 300 | 3×10¹⁸ | −0.010 | −227 | −229 | −81 | −228 | −223 | 1.96×10¹⁷ |
| 300 | 10¹⁹ | +0.039 | −127 | −129 | +47 | −128 | −124 | 6.45×10¹⁷ |
| 300 | 3×10¹⁹ | +0.130 | −53 | −55 | +45 | −54 | −50 | 1.85×10¹⁸ |
| 300 | 10²⁰ | +0.386 | −26 | −27 | −80 | −26 | +20 | 5.44×10¹⁸ |
| 600 | 10¹⁷ | −0.246 | −580 | −583 | −474 | −581 | −574 | 6.35×10¹⁵ |
| 600 | 3×10¹⁷ | −0.189 | −485 | −488 | −380 | −487 | −479 | 1.91×10¹⁶ |
| 600 | 10¹⁸ | −0.125 | −381 | −384 | −278 | −383 | −376 | 6.35×10¹⁶ |
| 600 | 3×10¹⁸ | −0.064 | −287 | −290 | −189 | −288 | −281 | 1.90×10¹⁷ |
| 600 | 10¹⁹ | +0.015 | −184 | −188 | −132 | −186 | −178 | 6.26×10¹⁷ |
| 600 | 3×10¹⁹ | +0.124 | −98 | −102 | −339 | −100 | −89 | 1.82×10¹⁸ |
| 600 | 10²⁰ | +0.369 | −53 | −55 | −115 | −54 | +4 | 5.42×10¹⁸ |
| 900 | 10¹⁷ | −0.403 | −619 | −623 | −678 | −621 | −604 | 6.16×10¹⁵ |
| 900 | 3×10¹⁷ | −0.317 | −524 | −528 | −585 | −526 | −510 | 1.85×10¹⁶ |
| 900 | 10¹⁸ | −0.222 | −421 | −425 | −487 | −423 | −406 | 6.15×10¹⁶ |
| 900 | 3×10¹⁸ | −0.133 | −326 | −331 | −409 | −328 | −311 | 1.84×10¹⁷ |
| 900 | 10¹⁹ | −0.025 | −224 | −228 | −360 | −226 | −207 | 6.07×10¹⁷ |
| 900 | 3×10¹⁹ | +0.106 | −137 | −141 | −337 | −139 | −112 | 1.77×10¹⁸ |
| 900 | 10²⁰ | +0.348 | −81 | −84 | −130 | −82 | −16 | 5.36×10¹⁸ |

With four different tenths of the k-points left out of the fit, the mean S at 300 K and 10¹⁹ electrons per cm³ is −127.7, −129.6, −127.7 and −127.4.

### Limits

The error bar on a Seebeck coefficient from the bands alone is its largest change when a tenth of the k-points is left out of the fit. That covers the sampling alone, and not the functional or the model. Along [1 0 0] and [0 0 1] the holes' mass is over 3, so their motion that way would be by hopping, and band transport's values along it aren't to be believed. Along [0 0 1] the electrons' mass is over 3, so their motion that way would be by hopping, and band transport's values along it aren't to be believed. No power factor is given. It would need the static permittivity and the elastic constants of this cell from DFT. The bands are taken as rigid, and as they are at 0 K. Whether the crystal can be doped so far, or survives these temperatures, isn't decided here.
